# Simulated properties of Al3Co2Cu9B2P2Cl36, polymorph F2 (part 3 of 4)

The nominal charges in Al3Co2Cu9B2P2Cl36 are Al +3, Co +3, Cu +1, B +3, P +3 and Cl -1. A structure search gave the polymorphs and their orderings their names. “The learned potential” is the interatomic potential of that search. PET-MAD and PET-OMat are open learned potentials, and are named wherever they're used. Our DFT code, like VASP, is a plane-wave DFT code. These logs supplement a report on the compound, whose other calculations supply the inputs that aren't derived here.

## Molecular dynamics of Al3Co2Cu9B2P2Cl36, polymorph F2

Classical molecular dynamics in a learned interatomic potential, by velocity Verlet with stochastic rescaling of the velocities and of the cell, which sample the constant-temperature, constant-pressure ensemble. It asks whether the structure survives heat, where it melts, and how its atoms move. The nuclei are classical, which overstates the heat capacity and the expansion of light or stiffly bound atoms near room temperature, and understates their motion. The potential has no explicit electrons or spins. The runs last tens of picoseconds in small boxes, so surviving them shows that nothing happens quickly, and says nothing of slow decomposition.

Polymorph F2 has several orderings. Only F2-1 was run, and it stands for orderings that have 100% of the weight at 300 K. No run is long enough for the orderings to come to equilibrium, so each keeps the one that it began with unless atoms are seen to move.

### The box

Relaxed again in the learned potential, the cell has 54 atoms, with a = 11.493, b = 11.609 and c = 12.015 Å, α = 65.5°, β = 67.2° and γ = 67.6°. Its volume is 24.025 Å³ per atom, 3.4% more than in r²SCAN+rVV10. This is the smallest cell with its shortest edges, and all directions below refer to it.

| Atom | Element | x | y | z |
| --- | --- | --- | --- | --- |
| 1 | B | 0.5038 | 0.4871 | 0.5042 |
| 2 | B | 0.0755 | 0.7216 | 0.3866 |
| 3 | Al | 0.2829 | 0.5974 | 0.9391 |
| 4 | Al | 0.3924 | 0.0459 | 0.7042 |
| 5 | Al | 0.8355 | 0.8410 | 0.8168 |
| 6 | P | 0.1861 | 0.1804 | 0.0877 |
| 7 | P | 0.6191 | 0.9275 | 0.2745 |
| 8 | Cl | 0.9713 | 0.4508 | 0.2000 |
| 9 | Cl | 0.1741 | 0.1098 | 0.2751 |
| 10 | Cl | 0.3824 | 0.1450 | 0.0121 |
| 11 | Cl | 0.1388 | 0.0429 | 0.0665 |
| 12 | Cl | 0.1571 | 0.7777 | 0.9712 |
| 13 | Cl | 0.3120 | 0.4559 | 0.1170 |
| 14 | Cl | 0.4690 | 0.6207 | 0.8058 |
| 15 | Cl | 0.1992 | 0.5262 | 0.8563 |
| 16 | Cl | 0.2670 | 0.2277 | 0.7354 |
| 17 | Cl | 0.4281 | 0.9142 | 0.8823 |
| 18 | Cl | 0.5742 | 0.0733 | 0.5638 |
| 19 | Cl | 0.3110 | 0.9609 | 0.6334 |
| 20 | Cl | 0.3971 | 0.6410 | 0.5257 |
| 21 | Cl | 0.5301 | 0.3661 | 0.6589 |
| 22 | Cl | 0.6679 | 0.5191 | 0.3921 |
| 23 | Cl | 0.4488 | 0.4182 | 0.4254 |
| 24 | Cl | 0.4927 | 0.0899 | 0.2961 |
| 25 | Cl | 0.6512 | 0.8116 | 0.4366 |
| 26 | Cl | 0.7808 | 0.9628 | 0.1537 |
| 27 | Cl | 0.5485 | 0.8455 | 0.2131 |
| 28 | Cl | 0.5845 | 0.5804 | 0.0924 |
| 29 | Cl | 0.7730 | 0.2393 | 0.2427 |
| 30 | Cl | 0.9219 | 0.4212 | 0.9151 |
| 31 | Cl | 0.6377 | 0.2881 | 0.9969 |
| 32 | Cl | 0.6984 | 0.0257 | 0.8321 |
| 33 | Cl | 0.8484 | 0.7245 | 0.0011 |
| 34 | Cl | 0.7590 | 0.7535 | 0.7377 |
| 35 | Cl | 0.0222 | 0.8595 | 0.6877 |
| 36 | Cl | 0.8250 | 0.4684 | 0.6104 |
| 37 | Cl | 0.9644 | 0.1315 | 0.8249 |
| 38 | Cl | 0.1757 | 0.2859 | 0.4532 |
| 39 | Cl | 0.8831 | 0.1820 | 0.5122 |
| 40 | Cl | 0.9710 | 0.8764 | 0.4096 |
| 41 | Cl | 0.0974 | 0.5977 | 0.5547 |
| 42 | Cl | 0.2376 | 0.7244 | 0.2828 |
| 43 | Cl | 0.9903 | 0.6564 | 0.3305 |
| 44 | Co | 0.7232 | 0.3933 | 0.0583 |
| 45 | Co | 0.8236 | 0.3365 | 0.3414 |
| 46 | Cu | 0.0996 | 0.9461 | 0.7838 |
| 47 | Cu | 0.0761 | 0.3832 | 0.0184 |
| 48 | Cu | 0.6750 | 0.1693 | 0.6294 |
| 49 | Cu | 0.2350 | 0.3947 | 0.5356 |
| 50 | Cu | 0.5620 | 0.6959 | 0.8954 |
| 51 | Cu | 0.7450 | 0.3551 | 0.8010 |
| 52 | Cu | 0.9074 | 0.5393 | 0.7080 |
| 53 | Cu | 0.9966 | 0.2524 | 0.6200 |
| 54 | Cu | 0.1196 | 0.4632 | 0.2887 |

It was repeated 2×2×2 times, which gives 432 atoms and a box 20.4 Å wide at its narrowest. The time step was 2 fs, set by the lightest atom.

### Heating until it flows

Three independent runs began at 100 K and were heated at 20 K/ps at zero pressure, with the cell free to change size and shape. The first run's table has every element. Each row is a mean over 2 ps. An element's order is the projection of its 20 strongest Bragg amplitudes on those of the crystal at rest, Re Σ F(hkl) F₀(hkl)* / Σ |F₀(hkl)|². Vibration lowers it gently, and melting takes it to 0. Its move is the mean squared shift, in Å², of its atoms' mean positions since two rows before. The order counts as lost from where its mean over the atoms stays under 0.25, which sliding layers or turning groups can bring about too. The box flows from where every element's move stays over 1.5 Å².

| T (K) | Enthalpy (meV/atom) | V (Å³/atom) | B order | Al order | P order | Cl order | Co order | Cu order | Mean order | B move | Al move | P move | Cl move | Co move | Cu move |
| --- | --- | --- | --- | --- | --- | --- | --- | --- | --- | --- | --- | --- | --- | --- | --- |
| 120 | 0.0 | 24.257 | 0.99 | 0.99 | 0.99 | 0.94 | 0.99 | 0.95 | 0.95 | 0.00 | 0.00 | 0.00 | 0.00 | 0.00 | 0.00 |
| 160 | 9.6 | 24.333 | 0.99 | 0.99 | 0.99 | 0.91 | 0.99 | 0.93 | 0.93 | 0.00 | 0.00 | 0.00 | 0.00 | 0.00 | 0.01 |
| 200 | 20.9 | 24.594 | 0.98 | 0.98 | 0.98 | 0.89 | 0.98 | 0.91 | 0.91 | 0.00 | 0.00 | 0.00 | 0.00 | 0.00 | 0.01 |
| 240 | 31.7 | 24.627 | 0.98 | 0.98 | 0.98 | 0.87 | 0.98 | 0.88 | 0.89 | 0.02 | 0.00 | 0.00 | 0.01 | 0.00 | 0.03 |
| 280 | 42.2 | 24.853 | 0.98 | 0.98 | 0.97 | 0.85 | 0.98 | 0.87 | 0.87 | 0.00 | 0.00 | 0.01 | 0.01 | 0.00 | 0.02 |
| 320 | 53.3 | 25.049 | 0.97 | 0.97 | 0.96 | 0.81 | 0.97 | 0.83 | 0.84 | 0.03 | 0.01 | 0.01 | 0.01 | 0.01 | 0.06 |
| 360 | 64.9 | 25.350 | 0.97 | 0.96 | 0.96 | 0.79 | 0.97 | 0.79 | 0.82 | 0.01 | 0.01 | 0.01 | 0.02 | 0.01 | 0.11 |
| 400 | 77.7 | 25.498 | 0.96 | 0.96 | 0.95 | 0.75 | 0.96 | 0.77 | 0.79 | 0.03 | 0.01 | 0.03 | 0.04 | 0.01 | 0.14 |
| 440 | 85.8 | 25.508 | 0.92 | 0.95 | 0.94 | 0.72 | 0.96 | 0.72 | 0.75 | 0.12 | 0.02 | 0.03 | 0.04 | 0.02 | 0.39 |
| 480 | 99.0 | 25.731 | 0.91 | 0.94 | 0.94 | 0.70 | 0.95 | 0.69 | 0.74 | 0.12 | 0.02 | 0.05 | 0.12 | 0.01 | 0.33 |
| 520 | 112.6 | 26.094 | 0.88 | 0.93 | 0.91 | 0.63 | 0.95 | 0.60 | 0.67 | 0.12 | 0.04 | 0.16 | 0.34 | 0.04 | 0.53 |
| 560 | 128.3 | 26.673 | 0.84 | 0.88 | 0.88 | 0.52 | 0.92 | 0.50 | 0.57 | 0.18 | 0.10 | 0.14 | 0.41 | 0.06 | 0.83 |
| 600 | 139.1 | 27.538 | 0.71 | 0.84 | 0.79 | 0.42 | 0.89 | 0.47 | 0.49 | 0.79 | 0.26 | 0.56 | 0.86 | 0.15 | 1.17 |
| 640 | 154.7 | 27.653 | 0.73 | 0.84 | 0.79 | 0.39 | 0.87 | 0.40 | 0.46 | 0.51 | 0.26 | 0.46 | 1.05 | 0.22 | 1.60 |
| 680 | 161.8 | 28.025 | 0.66 | 0.73 | 0.65 | 0.27 | 0.80 | 0.28 | 0.34 | 0.64 | 0.59 | 1.27 | 1.71 | 0.42 | 2.51 |
| 720 | 177.6 | 28.767 | 0.47 | 0.61 | 0.48 | 0.12 | 0.67 | 0.19 | 0.21 | 2.20 | 0.91 | 1.76 | 2.65 | 0.79 | 2.76 |
| 760 | 201.2 | 29.946 | 0.27 | 0.34 | 0.26 | 0.04 | 0.64 | 0.10 | 0.11 | 4.63 | 2.66 | 4.27 | 5.26 | 0.91 | 4.30 |
| 800 | 206.3 | 31.139 | 0.16 | 0.21 | 0.18 | 0.03 | 0.48 | 0.05 | 0.07 | 6.38 | 3.33 | 4.72 | 6.79 | 1.91 | 5.85 |
| 840 | 220.1 | 31.731 | 0.08 | 0.13 | 0.18 | 0.01 | 0.49 | 0.05 | 0.05 | 7.68 | 5.17 | 5.18 | 8.35 | 2.29 | 8.05 |
| 880 | 232.4 | 32.786 | 0.09 | 0.12 | 0.11 | 0.00 | 0.37 | 0.04 | 0.03 | 9.10 | 4.91 | 5.83 | 8.48 | 1.94 | 8.19 |
| 920 | 240.4 | 33.762 | 0.08 | 0.11 | 0.10 | 0.00 | 0.37 | 0.04 | 0.03 | 6.03 | 5.94 | 6.36 | 8.42 | 2.56 | 7.16 |
| 960 | 262.0 | 34.460 | 0.03 | 0.08 | 0.16 | 0.01 | 0.22 | 0.02 | 0.03 | 12.40 | 6.41 | 7.52 | 11.05 | 4.27 | 8.75 |
| 1000 | 275.3 | 35.290 | -0.02 | 0.06 | 0.16 | -0.01 | 0.20 | 0.04 | 0.02 | 15.58 | 7.39 | 9.07 | 12.76 | 7.02 | 11.73 |
| 1040 | 276.8 | 36.162 | 0.02 | 0.05 | 0.07 | 0.00 | 0.06 | 0.00 | 0.01 | 16.96 | 9.18 | 11.15 | 13.89 | 9.66 | 14.59 |
| 1080 | 284.0 | 37.194 | -0.01 | 0.03 | 0.06 | 0.00 | 0.12 | 0.00 | 0.01 | 26.02 | 9.31 | 8.87 | 14.92 | 5.06 | 15.13 |
| 1120 | 296.5 | 38.426 | -0.01 | -0.02 | 0.05 | 0.01 | 0.07 | 0.01 | 0.01 | 29.14 | 12.29 | 13.94 | 19.09 | 7.40 | 18.56 |

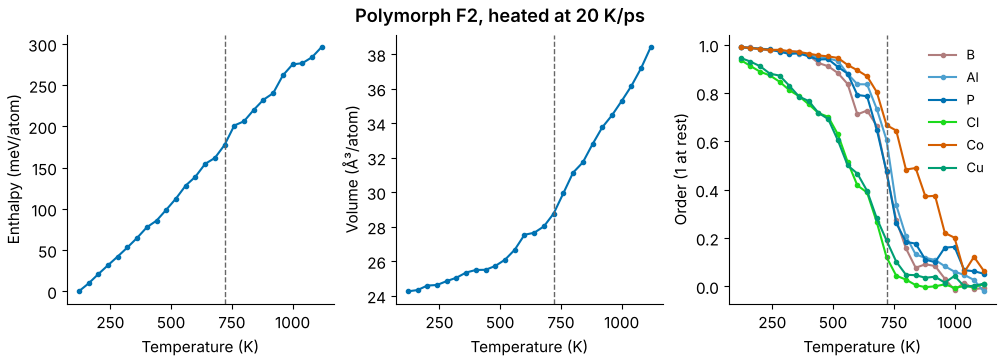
The enthalpy (from the first point), volume and each element's order as polymorph F2 is heated at 20 K/ps in the learned potential. The dashed line, at 720 K, is where the order's mean over the atoms falls under 0.25 for good.

Heated at 20 K/ps, the crystal lost its order at about 720 K, and all its atoms flowed from about 800 K. A perfect crystal with no surface superheats at this rate, so it would melt below where it flowed.

Another run, with the order's mean over the atoms, and the least move among the elements:

| T (K) | Enthalpy (meV/atom) | V (Å³/atom) | Mean order | Move |
| --- | --- | --- | --- | --- |
| 120 | 0.0 | 24.283 | 0.94 | 0.00 |
| 160 | 10.8 | 24.374 | 0.93 | 0.00 |
| 200 | 21.4 | 24.388 | 0.92 | 0.00 |
| 240 | 31.5 | 24.570 | 0.90 | 0.00 |
| 280 | 40.7 | 24.845 | 0.88 | 0.00 |
| 320 | 51.8 | 24.924 | 0.86 | 0.00 |
| 360 | 63.2 | 25.156 | 0.83 | 0.01 |
| 400 | 74.4 | 25.258 | 0.79 | 0.01 |
| 440 | 85.5 | 25.794 | 0.74 | 0.01 |
| 480 | 98.3 | 25.831 | 0.72 | 0.01 |
| 520 | 109.5 | 26.020 | 0.66 | 0.03 |
| 560 | 123.2 | 26.996 | 0.58 | 0.05 |
| 600 | 139.2 | 27.863 | 0.42 | 0.26 |
| 640 | 152.2 | 28.837 | 0.32 | 0.46 |
| 680 | 166.2 | 29.854 | 0.20 | 0.53 |
| 720 | 186.3 | 30.687 | 0.09 | 1.19 |
| 760 | 197.6 | 31.013 | 0.06 | 1.81 |
| 800 | 216.6 | 31.824 | 0.04 | 3.40 |
| 840 | 216.9 | 32.870 | 0.02 | 5.38 |
| 880 | 231.4 | 33.662 | 0.02 | 2.96 |
| 920 | 252.9 | 34.083 | 0.02 | 5.04 |
| 960 | 259.3 | 34.465 | 0.01 | 4.35 |
| 1000 | 273.1 | 35.346 | 0.01 | 4.78 |

Another run, with the order's mean over the atoms, and the least move among the elements:

| T (K) | Enthalpy (meV/atom) | V (Å³/atom) | Mean order | Move |
| --- | --- | --- | --- | --- |
| 120 | 0.0 | 24.361 | 0.95 | 0.00 |
| 160 | 10.3 | 24.443 | 0.93 | 0.00 |
| 200 | 20.4 | 24.608 | 0.91 | 0.00 |
| 240 | 33.0 | 24.902 | 0.88 | 0.00 |
| 280 | 42.4 | 25.062 | 0.86 | 0.00 |
| 320 | 52.2 | 25.037 | 0.85 | 0.00 |
| 360 | 62.6 | 25.298 | 0.82 | 0.01 |
| 400 | 73.4 | 25.466 | 0.78 | 0.01 |
| 440 | 87.6 | 25.800 | 0.74 | 0.02 |
| 480 | 101.4 | 26.314 | 0.71 | 0.02 |
| 520 | 112.7 | 26.759 | 0.67 | 0.02 |
| 560 | 126.1 | 26.744 | 0.61 | 0.05 |
| 600 | 137.1 | 27.746 | 0.49 | 0.15 |
| 640 | 156.4 | 28.583 | 0.38 | 0.24 |
| 680 | 166.7 | 29.313 | 0.27 | 0.52 |
| 720 | 177.7 | 30.582 | 0.12 | 1.83 |
| 760 | 191.5 | 31.492 | 0.05 | 2.97 |
| 800 | 205.8 | 32.172 | 0.04 | 3.48 |
| 840 | 216.0 | 33.414 | 0.01 | 4.15 |
| 880 | 236.1 | 34.990 | 0.02 | 2.98 |
| 920 | 252.6 | 35.397 | 0.01 | 4.33 |
| 960 | 258.9 | 35.461 | 0.02 | 6.84 |
| 1000 | 272.7 | 36.298 | 0.02 | 6.28 |
| 1040 | 275.8 | 37.269 | 0.01 | 8.21 |
| 1080 | 302.1 | 38.248 | 0.01 | 7.97 |
| 1120 | 311.0 | 38.758 | 0.01 | 12.77 |
| 1160 | 322.7 | 38.862 | 0.00 | 13.61 |

Read in the same way, the runs give:

| Run | Order lost (K) | Flows (K) |
| --- | --- | --- |
| 1 | 720 | 800 |
| 2 | 680 | 760 |
| 3 | 720 | 720 |

Over 3 independent heating runs the order was lost at 707 ± 20 K. That error is the runs' scatter, and leaves out the potential's own. It is the standard error of the mean, or half the step between rows if that is larger.

The crystal was to be compared with its melt at 680 K, but by itself it had lost most of its order at 525 K, so those runs are set aside. So there is no melting point, and the heating gives only an upper bound on where this structure survives.

### Runs at fixed temperatures

Independent runs began from the crystal at rest. Each settled for 10 ps and was measured for 20 ps at zero pressure, and then ran for 20 ps in its mean cell with a weak thermostat, so that the vibrations are undisturbed. The temperatures were chosen from the runs above. The enthalpy is measured from the crystal at rest, and errors are from five blocks.

| T set (K) | T found (K) | Enthalpy (meV/atom) | V (Å³/atom) | a (Å) | b (Å) | c (Å) | α (°) | β (°) | γ (°) |
| --- | --- | --- | --- | --- | --- | --- | --- | --- | --- |
| 300 | 298 | 80.3 ± 0.3 | 25.330 ± 0.059 | 11.725 ± 0.024 | 11.748 ± 0.015 | 12.197 ± 0.027 | 65.70 ± 0.08 | 67.29 ± 0.10 | 68.38 ± 0.10 |
| 400 | 403 | 111.3 ± 0.6 | 26.172 ± 0.133 | 11.690 ± 0.019 | 11.938 ± 0.035 | 12.351 ± 0.034 | 66.25 ± 0.27 | 67.79 ± 0.11 | 68.52 ± 0.22 |
| 525 | 512 | 154.8 ± 2.8 | 28.876 ± 0.440 | 12.152 ± 0.049 | 12.105 ± 0.043 | 12.919 ± 0.089 | 67.48 ± 0.65 | 67.17 ± 0.25 | 67.96 ± 0.14 |
| 650 | 646 | 201.2 ± 1.5 | 32.456 ± 0.907 | 12.790 ± 0.097 | 13.035 ± 0.151 | 12.943 ± 0.066 | 63.75 ± 0.33 | 70.35 ± 0.44 | 67.49 ± 0.27 |
| 750 | 748 | 232.4 ± 0.7 | 33.963 ± 0.587 | 12.701 ± 0.042 | 12.535 ± 0.059 | 13.790 ± 0.138 | 67.98 ± 0.12 | 69.67 ± 0.37 | 68.25 ± 0.41 |

A run that is still changing shows a drift. These are successive tenths of each measured stretch, as the enthalpy in meV per atom and V in Å³ per atom.

| Tenth | 300 K | 400 K | 525 K | 650 K | 750 K |
| --- | --- | --- | --- | --- | --- |
| 1 | 81.7, 25.090 | 111.4, 25.755 | 144.1, 27.399 | 196.2, 29.614 | 235.9, 31.823 |
| 2 | 80.8, 25.201 | 113.6, 26.067 | 149.7, 27.592 | 200.9, 30.141 | 231.7, 32.333 |
| 3 | 78.9, 25.397 | 111.4, 25.764 | 153.1, 27.945 | 197.7, 30.713 | 234.5, 33.060 |
| 4 | 80.4, 25.574 | 107.6, 26.038 | 152.2, 28.594 | 196.1, 31.590 | 232.4, 33.263 |
| 5 | 82.2, 25.525 | 107.9, 26.004 | 151.2, 28.859 | 204.2, 32.441 | 233.2, 34.460 |
| 6 | 77.8, 25.318 | 113.7, 26.126 | 153.4, 29.387 | 199.2, 32.780 | 228.6, 34.724 |
| 7 | 78.9, 25.359 | 113.6, 26.394 | 157.5, 29.568 | 205.2, 33.047 | 229.9, 34.638 |
| 8 | 80.9, 25.304 | 111.6, 26.621 | 161.9, 29.740 | 204.8, 34.099 | 231.5, 34.766 |
| 9 | 81.9, 25.259 | 109.9, 26.533 | 163.0, 29.743 | 200.7, 34.924 | 231.3, 35.225 |
| 10 | 79.3, 25.275 | 112.6, 26.413 | 162.1, 29.937 | 206.6, 35.210 | 234.6, 35.343 |

Straight lines were put through the runs at 300 and 400 K. They take the two coldest runs, and further ones for as long as the framework stands, no element diffuses and the relaxed frame stays within 3 meV per atom of the coldest's (below). A line's slope is Σ (T − T̄) y / Σ (T − T̄)², where T is the temperature found and Σ (T − T̄)² = 5512 K². With y = ln V, the volume's expansion is 1.715/5512 = 311 ± 53 × 10⁻⁶/K. The same for a, b and c gives -28 ± 25, 153 ± 30 and 119 ± 33 × 10⁻⁶/K. With y the enthalpy in meV, the heat capacity is 1630/5512 = 0.2957 meV/K per atom, or 3.43 ± 0.07 k. The errors are from the blocks' errors, or from the points' scatter about the line where that is larger. These are means over that range with classical nuclei, and a classical harmonic crystal has exactly 3 k.

### Whether it survives

The last frame of each run was relaxed at 0 K, cell and all. A crystal that only vibrated returns to its starting energy, one that gathered defects ends above it, and an end below it is a lower structure or distortion that this box can hold. The framework counts as standing if the order's mean over the atoms is over 0.2 and some element's is over 0.3.

| T (K) | B order | Al order | P order | Cl order | Co order | Cu order | Mean order | Relaxed energy (meV/atom) | Relaxed V (Å³/atom) | Atoms off their sites |
| --- | --- | --- | --- | --- | --- | --- | --- | --- | --- | --- |
| 300 | 0.92 | 0.96 | 0.96 | 0.79 | 0.97 | 0.76 | 0.82 | 1.7 | 24.344 | 1 Cl, 12 Cu |
| 400 | 0.87 | 0.95 | 0.89 | 0.67 | 0.95 | 0.68 | 0.72 | 2.4 | 24.516 | 1 B, 1 P, 4 Cl, 13 Cu |
| 525 | 0.06 | 0.06 | 0.03 | 0.01 | 0.13 | 0.02 | 0.02 | 15.6 | 27.036 | 15 B, 23 Al, 16 P, 276 Cl, 16 Co, 71 Cu |
| 650 | 0.00 | -0.03 | 0.06 | 0.00 | 0.05 | 0.00 | 0.00 | 18.4 (not fully relaxed) | 26.996 | 16 B, 24 Al, 16 P, 278 Cl, 16 Co, 72 Cu |
| 750 | 0.01 | 0.01 | 0.05 | 0.00 | 0.03 | -0.01 | 0.00 | 21.4 | 26.607 | 16 B, 24 Al, 16 P, 274 Cl, 16 Co, 72 Cu |

The framework stood for 50 ps at 300 and 400 K. It lost most or all of its order at 525, 650 and 750 K, whether by melting, by groups that turn or slide, or by a change of structure. That from 750 K ended 21.4 meV per atom above the starting structure, with 418 atoms more than 0.7 Å from any starting site of their element, and 300, 400, 525 and 650 K gave a higher state too. Cl changed place at 400 K without travelling far, whether by hops, by groups that turn or by a part that slid. Most Cu atoms were at some time over 1 Å from their first site at 400 K, though no D was resolved. Wide swings, groups that turn or tilt, and a few hops can each do that.

Lost order needn't be melting: an element whose atoms stay, or that keeps a reflection well above chance (2/√atoms), is still ordered, as when groups turn or layers or chains slide. Its size is the Bragg amplitude per atom, at most 1, over three frames from the last fifth of the run, and only reflections over chance or 0.5 at rest are searched.

| T (K) | element | atoms | beyond 2 Å | beyond 6 Å | its strongest reflection | at rest | at the end | chance can give |
| --- | --- | --- | --- | --- | --- | --- | --- | --- |
| 525 | B | 16 | 13 | 3 | 1 0 -2 | 0.82 | 0.51 | 0.50 |
| 525 | Al | 24 | 19 | 0 | 0 0 1 | 0.83 | 0.48 | 0.41 |
| 525 | P | 16 | 15 | 2 | 0 0 1 | 0.83 | 0.48 | 0.50 |
| 525 | Cl | 288 | 255 | 40 | 5 6 6 | 0.17 | 0.13 | 0.12 |
| 525 | Co | 16 | 15 | 0 | 0 1 0 | 0.98 | 0.68 | 0.50 |
| 525 | Cu | 72 | 66 | 15 | 1 0 0 | 0.33 | 0.32 | 0.24 |
| 650 | B | 16 | 15 | 12 | 5 2 1 | 0.79 | 0.48 | 0.50 |
| 650 | Al | 24 | 24 | 11 | 2 -3 2 | 0.52 | 0.35 | 0.41 |
| 650 | P | 16 | 15 | 5 | 1 -4 -2 | 0.98 | 0.40 | 0.50 |
| 650 | Cl | 288 | 271 | 152 | 2 4 0 | 0.85 | 0.10 | 0.12 |
| 650 | Co | 16 | 15 | 4 | 1 1 0 | 0.99 | 0.53 | 0.50 |
| 650 | Cu | 72 | 68 | 42 | 4 5 2 | 0.27 | 0.23 | 0.24 |
| 750 | B | 16 | 16 | 13 | 5 1 1 | 1.00 | 0.49 | 0.50 |
| 750 | Al | 24 | 24 | 14 | 2 0 2 | 0.80 | 0.38 | 0.41 |
| 750 | P | 16 | 16 | 11 | 1 -5 -2 | 0.53 | 0.44 | 0.50 |
| 750 | Cl | 288 | 280 | 191 | 2 -5 -1 | 0.14 | 0.10 | 0.12 |
| 750 | Co | 16 | 15 | 6 | 6 -2 0 | 0.63 | 0.48 | 0.50 |
| 750 | Cu | 72 | 72 | 48 | 4 2 0 | 0.24 | 0.21 | 0.24 |

### Thermal motion

The atoms' paths were followed over the last 40 ps of each run.

The mean squared displacement of B, in Å²:

| Time (ps) | 300 K | 400 K | 525 K | 650 K | 750 K |
| --- | --- | --- | --- | --- | --- |
| 0.05 | 0.025 | 0.038 | 0.060 | 0.083 | 0.093 |
| 0.10 | 0.058 | 0.084 | 0.124 | 0.174 | 0.197 |
| 0.15 | 0.099 | 0.148 | 0.214 | 0.306 | 0.346 |
| 0.25 | 0.176 | 0.278 | 0.454 | 0.699 | 0.806 |
| 0.45 | 0.248 | 0.434 | 0.861 | 1.521 | 1.816 |
| 0.75 | 0.256 | 0.473 | 1.272 | 2.631 | 3.274 |
| 1.35 | 0.201 | 0.401 | 1.844 | 4.404 | 5.756 |
| 2.30 | 0.238 | 0.416 | 2.465 | 6.543 | 9.172 |
| 4.00 | 0.253 | 0.439 | 3.408 | 9.991 | 16.241 |
| 6.00 | 0.263 | 0.452 | 4.423 | 13.839 | 25.044 |
| 8.00 | 0.287 | 0.463 | 5.494 | 18.557 | 34.452 |
| 10.00 | 0.290 | 0.431 | 6.877 | 22.850 | 43.975 |
| 12.00 | 0.290 | 0.467 | 8.198 | 27.759 | 52.930 |
| 14.00 | 0.332 | 0.441 | 9.329 | 33.073 | 63.825 |
| 16.00 | 0.340 | 0.499 | 11.094 | 40.390 | 73.056 |

The mean squared displacement of Al, in Å²:

| Time (ps) | 300 K | 400 K | 525 K | 650 K | 750 K |
| --- | --- | --- | --- | --- | --- |
| 0.05 | 0.026 | 0.035 | 0.048 | 0.065 | 0.074 |
| 0.10 | 0.067 | 0.088 | 0.119 | 0.156 | 0.180 |
| 0.15 | 0.093 | 0.122 | 0.168 | 0.227 | 0.266 |
| 0.25 | 0.147 | 0.200 | 0.301 | 0.433 | 0.517 |
| 0.45 | 0.172 | 0.254 | 0.499 | 0.824 | 1.026 |
| 0.75 | 0.181 | 0.284 | 0.703 | 1.316 | 1.729 |
| 1.35 | 0.145 | 0.244 | 1.010 | 2.116 | 2.991 |
| 2.30 | 0.154 | 0.237 | 1.354 | 3.150 | 4.637 |
| 4.00 | 0.148 | 0.236 | 1.900 | 4.574 | 7.120 |
| 6.00 | 0.153 | 0.249 | 2.610 | 6.318 | 10.147 |
| 8.00 | 0.149 | 0.250 | 3.223 | 7.866 | 13.264 |
| 10.00 | 0.157 | 0.239 | 3.798 | 9.748 | 16.557 |
| 12.00 | 0.152 | 0.243 | 4.475 | 11.344 | 19.190 |
| 14.00 | 0.163 | 0.232 | 5.231 | 13.065 | 22.033 |
| 16.00 | 0.157 | 0.266 | 5.900 | 14.904 | 24.915 |

The mean squared displacement of P, in Å²:

| Time (ps) | 300 K | 400 K | 525 K | 650 K | 750 K |
| --- | --- | --- | --- | --- | --- |
| 0.05 | 0.020 | 0.026 | 0.037 | 0.051 | 0.062 |
| 0.10 | 0.051 | 0.069 | 0.097 | 0.133 | 0.158 |
| 0.15 | 0.091 | 0.123 | 0.172 | 0.242 | 0.286 |
| 0.25 | 0.175 | 0.239 | 0.351 | 0.524 | 0.627 |
| 0.45 | 0.291 | 0.430 | 0.687 | 1.137 | 1.386 |
| 0.75 | 0.280 | 0.492 | 1.033 | 1.924 | 2.403 |
| 1.35 | 0.196 | 0.416 | 1.551 | 3.187 | 4.169 |
| 2.30 | 0.235 | 0.447 | 2.169 | 4.694 | 6.741 |
| 4.00 | 0.234 | 0.447 | 3.056 | 6.881 | 10.942 |
| 6.00 | 0.239 | 0.455 | 4.026 | 9.198 | 15.109 |
| 8.00 | 0.219 | 0.448 | 5.009 | 11.176 | 19.005 |
| 10.00 | 0.210 | 0.479 | 5.986 | 13.371 | 23.385 |
| 12.00 | 0.232 | 0.483 | 7.137 | 15.400 | 28.194 |
| 14.00 | 0.238 | 0.530 | 8.569 | 16.871 | 33.164 |
| 16.00 | 0.257 | 0.490 | 10.061 | 18.808 | 36.852 |

The mean squared displacement of Cl, in Å²:

| Time (ps) | 300 K | 400 K | 525 K | 650 K | 750 K |
| --- | --- | --- | --- | --- | --- |
| 0.05 | 0.039 | 0.053 | 0.071 | 0.094 | 0.110 |
| 0.10 | 0.100 | 0.138 | 0.190 | 0.257 | 0.300 |
| 0.15 | 0.160 | 0.225 | 0.325 | 0.452 | 0.531 |
| 0.25 | 0.260 | 0.378 | 0.605 | 0.899 | 1.075 |
| 0.45 | 0.317 | 0.508 | 1.047 | 1.787 | 2.205 |
| 0.75 | 0.310 | 0.550 | 1.491 | 2.890 | 3.700 |
| 1.35 | 0.257 | 0.524 | 2.170 | 4.606 | 6.064 |
| 2.30 | 0.279 | 0.566 | 3.006 | 6.644 | 9.024 |
| 4.00 | 0.275 | 0.639 | 4.229 | 9.413 | 13.559 |
| 6.00 | 0.279 | 0.694 | 5.599 | 12.322 | 18.337 |
| 8.00 | 0.272 | 0.741 | 6.855 | 15.061 | 22.837 |
| 10.00 | 0.280 | 0.788 | 8.082 | 17.794 | 27.471 |
| 12.00 | 0.282 | 0.839 | 9.362 | 20.336 | 31.623 |
| 14.00 | 0.288 | 0.900 | 10.568 | 22.971 | 36.293 |
| 16.00 | 0.294 | 0.971 | 11.852 | 25.953 | 40.385 |

The mean squared displacement of Co, in Å²:

| Time (ps) | 300 K | 400 K | 525 K | 650 K | 750 K |
| --- | --- | --- | --- | --- | --- |
| 0.05 | 0.024 | 0.032 | 0.045 | 0.060 | 0.070 |
| 0.10 | 0.062 | 0.082 | 0.114 | 0.147 | 0.178 |
| 0.15 | 0.110 | 0.144 | 0.198 | 0.256 | 0.307 |
| 0.25 | 0.164 | 0.218 | 0.308 | 0.418 | 0.501 |
| 0.45 | 0.202 | 0.288 | 0.466 | 0.699 | 0.824 |
| 0.75 | 0.204 | 0.305 | 0.649 | 1.120 | 1.283 |
| 1.35 | 0.163 | 0.276 | 0.915 | 1.815 | 2.142 |
| 2.30 | 0.175 | 0.247 | 1.197 | 2.729 | 3.268 |
| 4.00 | 0.170 | 0.263 | 1.634 | 3.987 | 4.903 |
| 6.00 | 0.174 | 0.274 | 2.210 | 5.555 | 6.668 |
| 8.00 | 0.157 | 0.259 | 2.817 | 7.402 | 8.386 |
| 10.00 | 0.181 | 0.257 | 3.367 | 8.993 | 10.170 |
| 12.00 | 0.178 | 0.266 | 4.086 | 10.882 | 11.470 |
| 14.00 | 0.196 | 0.291 | 4.699 | 12.459 | 13.135 |
| 16.00 | 0.177 | 0.263 | 5.456 | 14.085 | 14.547 |

The mean squared displacement of Cu, in Å²:

| Time (ps) | 300 K | 400 K | 525 K | 650 K | 750 K |
| --- | --- | --- | --- | --- | --- |
| 0.05 | 0.027 | 0.036 | 0.049 | 0.064 | 0.074 |
| 0.10 | 0.089 | 0.119 | 0.159 | 0.205 | 0.238 |
| 0.15 | 0.171 | 0.230 | 0.309 | 0.399 | 0.462 |
| 0.25 | 0.342 | 0.463 | 0.631 | 0.820 | 0.951 |
| 0.45 | 0.516 | 0.723 | 1.102 | 1.495 | 1.766 |
| 0.75 | 0.512 | 0.771 | 1.505 | 2.241 | 2.746 |
| 1.35 | 0.490 | 0.823 | 2.087 | 3.467 | 4.414 |
| 2.30 | 0.515 | 0.864 | 2.809 | 5.076 | 6.621 |
| 4.00 | 0.529 | 0.968 | 3.894 | 7.624 | 10.057 |
| 6.00 | 0.561 | 1.083 | 5.286 | 10.346 | 13.708 |
| 8.00 | 0.553 | 1.198 | 6.647 | 13.167 | 17.069 |
| 10.00 | 0.589 | 1.291 | 8.045 | 16.225 | 20.678 |
| 12.00 | 0.614 | 1.364 | 9.343 | 18.862 | 24.322 |
| 14.00 | 0.592 | 1.461 | 10.565 | 21.520 | 27.317 |
| 16.00 | 0.631 | 1.522 | 11.916 | 24.884 | 31.104 |

U is the variance of an atom's position along one direction, for the atoms that kept to one site, with their mean position over each picosecond within 1 Å of it, and B = 8π²U is the thermal factor that diffraction would measure. Their errors are from the scatter among copies of one site, and from how far the run was off its temperature, and are doubled, since the copies don't move independently. The counts and the furthest move compare an atom's mean position in the last picosecond with that in the first, so they leave out vibration and fast turning. D is a sixth of the slope of the mean squared displacement, between a tenth and four tenths of the run. It is resolved if it's over three times its error, from resampling the atoms, and ten atoms went beyond 2 Å, or if it's over twice its error and five went beyond 6 Å. The element then diffuses if two went beyond 6 Å, and otherwise D is an upper limit. Short of that, it changes place if any atom went beyond 2 Å, and strays if over a quarter of its atoms didn't keep to one site. Otherwise it vibrates, off its site if half its atoms ended over 0.5 Å from any. The box counts as shifted if a fifth of every element went beyond 2 Å, or lay off its sites once relaxed (half, if that changed the energy by over 1.5 meV per atom). U and B are then upper limits, and only an element that went half as far again as any other gets a D. A run that lost its order gets no D, which would not be this crystal's.

| T (K) | Element | Atoms | Kept one site | Median from a site (Å) | U (Å²) | B (Å²) | Over 2 Å | Over 6 Å | Furthest (Å) | D (cm²/s) | Verdict |
| --- | --- | --- | --- | --- | --- | --- | --- | --- | --- | --- | --- |
| 300 | B | 16 | 16 | 0.17 | 0.0489 ± 0.0038 | 3.86 ± 0.30 | 0 | 0 | 0.9 | not resolved | vibrates |
| 300 | Al | 24 | 24 | 0.14 | 0.0252 ± 0.0007 | 1.99 ± 0.05 | 0 | 0 | 0.3 | not resolved | vibrates |
| 300 | P | 16 | 16 | 0.16 | 0.0380 ± 0.0018 | 3.00 ± 0.14 | 0 | 0 | 0.4 | not resolved | vibrates |
| 300 | Cl | 288 | 285 | 0.15 | 0.0458 ± 0.0009 | 3.62 ± 0.07 | 0 | 0 | 0.9 | not resolved | vibrates |
| 300 | Co | 16 | 16 | 0.10 | 0.0286 ± 0.0009 | 2.26 ± 0.07 | 0 | 0 | 0.3 | not resolved | vibrates |
| 300 | Cu | 72 | 52 | 0.24 | 0.0709 ± 0.0025 | 5.60 ± 0.20 | 2 | 0 | 3.0 | not resolved | changes place |
| 400 | B | 16 | 12 | 0.55 | 0.0625 ± 0.0103 | 4.94 ± 0.81 | 0 | 0 | 0.8 | not resolved | vibrates off its site |
| 400 | Al | 24 | 24 | 0.15 | 0.0408 ± 0.0014 | 3.22 ± 0.11 | 0 | 0 | 0.4 | not resolved | vibrates |
| 400 | P | 16 | 9 | 0.20 | 0.0599 ± 0.0043 | 4.73 ± 0.34 | 0 | 0 | 1.3 | not resolved | strays |
| 400 | Cl | 288 | 233 | 0.22 | 0.0669 ± 0.0015 | 5.28 ± 0.12 | 25 | 0 | 3.6 | at most 4.48e-7 ± 8.12e-8 | changes place |
| 400 | Co | 16 | 16 | 0.16 | 0.0460 ± 0.0029 | 3.63 ± 0.23 | 0 | 0 | 0.5 | not resolved | vibrates |
| 400 | Cu | 72 | 26 | 0.34 | 0.0928 ± 0.0041 | 7.33 ± 0.32 | 5 | 0 | 3.5 | not resolved | changes place |
| 525 | B | 16 | 0 | 3.09 | none | none | 13 | 3 | 9.4 | not given | order lost |
| 525 | Al | 24 | 0 | 2.70 | none | none | 19 | 0 | 4.8 | not given | order lost |
| 525 | P | 16 | 0 | 3.08 | none | none | 15 | 2 | 8.4 | not given | order lost |
| 525 | Cl | 288 | 0 | 1.62 | none | none | 255 | 40 | 11.1 | not given | order lost |
| 525 | Co | 16 | 0 | 2.24 | none | none | 15 | 0 | 5.2 | not given | order lost |
| 525 | Cu | 72 | 0 | 2.15 | none | none | 66 | 15 | 10.2 | not given | order lost |
| 650 | B | 16 | 0 | 4.59 | none | none | 15 | 12 | 15.9 | not given | order lost |
| 650 | Al | 24 | 0 | 3.79 | none | none | 24 | 11 | 10.4 | not given | order lost |
| 650 | P | 16 | 0 | 3.79 | none | none | 15 | 5 | 9.0 | not given | order lost |
| 650 | Cl | 288 | 0 | 1.58 | none | none | 271 | 152 | 17.6 | not given | order lost |
| 650 | Co | 16 | 0 | 2.77 | none | none | 15 | 4 | 10.4 | not given | order lost |
| 650 | Cu | 72 | 0 | 2.56 | none | none | 68 | 42 | 18.2 | not given | order lost |
| 750 | B | 16 | 0 | 4.39 | none | none | 16 | 13 | 21.3 | not given | order lost |
| 750 | Al | 24 | 0 | 3.58 | none | none | 24 | 14 | 14.4 | not given | order lost |
| 750 | P | 16 | 0 | 4.29 | none | none | 16 | 11 | 17.4 | not given | order lost |
| 750 | Cl | 288 | 0 | 1.64 | none | none | 280 | 191 | 22.6 | not given | order lost |
| 750 | Co | 16 | 0 | 4.28 | none | none | 15 | 6 | 10.2 | not given | order lost |
| 750 | Cu | 72 | 0 | 2.54 | none | none | 72 | 48 | 17.7 | not given | order lost |

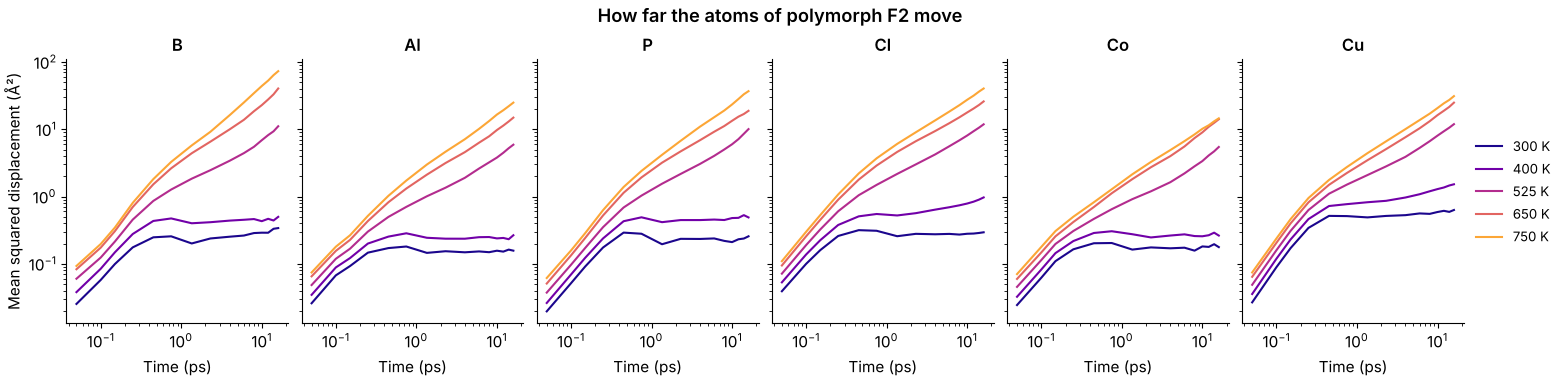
Each element's mean squared displacement against time in polymorph F2, with no defects put in. A level line is bounded motion, such as vibration or a group's turning, and one that keeps rising is hopping, diffusion or the sliding of layers or chains, or, in a run that lost its order, flow.

### Radial distributions

g(r) is the density of one element's atoms at a distance r from another's, over their mean density. It was gathered in the mean cell in steps of 0.05 Å, and is printed in steps of 0.1 Å from the first that isn't empty.

At 300 K:

| r (Å) | B–B | B–Al | B–P | B–Cl | B–Co | B–Cu | Al–Al | Al–P | Al–Cl | Al–Co | Al–Cu | P–P | P–Cl | P–Co | P–Cu | Cl–Cl | Cl–Co | Cl–Cu | Co–Co | Co–Cu | Cu–Cu |
| --- | --- | --- | --- | --- | --- | --- | --- | --- | --- | --- | --- | --- | --- | --- | --- | --- | --- | --- | --- | --- | --- |
| 1.65 | 0 | 0 | 0 | 1.35 | 0 | 0 | 0 | 0 | 0 | 0 | 0 | 0 | 0 | 0 | 0 | 0 | 0 | 0 | 0 | 0 | 0 |
| 1.75 | 0 | 0 | 0 | 13.74 | 0 | 0 | 0 | 0 | 0 | 0 | 0 | 0 | 0 | 0 | 0 | 0 | 0 | 0 | 0 | 0 | 0 |
| 1.85 | 0 | 0 | 0 | 12.56 | 0 | 0 | 0 | 0 | 0 | 0 | 0 | 0 | 2.16 | 0 | 0 | 0 | 0 | 0 | 0 | 0 | 0 |
| 1.95 | 0 | 0 | 0 | 4.38 | 0 | 0 | 0 | 0 | 0.02 | 0 | 0 | 0 | 16.81 | 0 | 0 | 0 | 0 | 0 | 0 | 0 | 0 |
| 2.05 | 0 | 0 | 0 | 0.86 | 0 | 0 | 0 | 0 | 4.30 | 0 | 0 | 0 | 7.80 | 0 | 0.56 | 0 | 0.02 | 0.43 | 0 | 0 | 0 |
| 2.15 | 0 | 0 | 0 | 0.11 | 0 | 0 | 0 | 0 | 17.79 | 0 | 0 | 0 | 0.43 | 0 | 5.78 | 0 | 2.40 | 3.06 | 0 | 0 | 0 |
| 2.25 | 0 | 0 | 0 | 0.01 | 0 | 0 | 0 | 0 | 3.98 | 0 | 0 | 0 | 0 | 0 | 4.49 | 0 | 11.11 | 5.19 | 0 | 0 | 0 |
| 2.35 | 0 | 0 | 0 | 0 | 0 | 0 | 0 | 0 | 0.09 | 0 | 0 | 0 | 0 | 0 | 1.44 | 0 | 7.88 | 4.45 | 0 | 0 | 0.04 |
| 2.45 | 0 | 0 | 0 | 0 | 0 | 0 | 0 | 0 | 0 | 0 | 0 | 0 | 0 | 0 | 0.10 | 0 | 1.56 | 2.65 | 0 | 0 | 0.28 |
| 2.55 | 0 | 0 | 0 | 0.01 | 0 | 0 | 0 | 0 | 0 | 0 | 0 | 0 | 0 | 0 | 0.02 | 0 | 0.10 | 1.33 | 0 | 0 | 0.93 |
| 2.65 | 0 | 0 | 0 | 0.02 | 0 | 0 | 0 | 0 | 0 | 0 | 0 | 0 | 0 | 0 | 0.02 | 0 | 0 | 0.74 | 0 | 0 | 1.39 |
| 2.75 | 0 | 0 | 0 | 0.02 | 0 | 0 | 0 | 0 | 0 | 0 | 0 | 0 | 0 | 0 | 0 | 0 | 0 | 0.51 | 0 | 0.04 | 1.89 |
| 2.85 | 0 | 0 | 0 | 0.04 | 0 | 0 | 0 | 0 | 0 | 0 | 0.01 | 0 | 0 | 0 | 0 | 0.08 | 0 | 0.33 | 0 | 0.11 | 2.02 |
| 2.95 | 0 | 0 | 0 | 0.08 | 0 | 0 | 0 | 0 | 0 | 0 | 0.02 | 0 | 0 | 0 | 0 | 0.57 | 0 | 0.32 | 0 | 0.57 | 1.72 |
| 3.05 | 0 | 0 | 0 | 0.14 | 0 | 0.11 | 0 | 0 | 0 | 0 | 0.05 | 0 | 0 | 0 | 0 | 1.21 | 0 | 0.31 | 0 | 1.33 | 1.67 |
| 3.15 | 0 | 0 | 0 | 0.12 | 0 | 0.23 | 0 | 0 | 0 | 0 | 0.25 | 0 | 0 | 0 | 0.02 | 1.17 | 0 | 0.32 | 0 | 2.58 | 1.82 |
| 3.25 | 0 | 0 | 0 | 0.20 | 0.07 | 0.86 | 0 | 0 | 0 | 0 | 0.54 | 0 | 0.01 | 0 | 0 | 0.88 | 0.01 | 0.34 | 0 | 2.65 | 1.67 |
| 3.35 | 0 | 0 | 0 | 0.21 | 1.03 | 1.88 | 0 | 0 | 0 | 0 | 1.17 | 0 | 0.05 | 0 | 0 | 1.27 | 0.01 | 0.39 | 0.36 | 3.13 | 1.57 |
| 3.45 | 0 | 0 | 0 | 0.20 | 3.65 | 2.84 | 0 | 0 | 0 | 0 | 2.06 | 0 | 0.20 | 0 | 0.03 | 2.09 | 0.04 | 0.53 | 1.48 | 3.02 | 1.44 |
| 3.55 | 0 | 0 | 0 | 0.18 | 6.68 | 2.65 | 0 | 0 | 0 | 0 | 3.07 | 0 | 0.50 | 0 | 0.10 | 2.70 | 0.15 | 0.69 | 4.53 | 2.88 | 1.52 |
| 3.65 | 0 | 0 | 0 | 0.23 | 5.52 | 2.37 | 0 | 0 | 0 | 0 | 4.67 | 0 | 0.80 | 0 | 0.12 | 2.75 | 0.18 | 0.74 | 8.17 | 2.69 | 1.48 |
| 3.75 | 0 | 0 | 0 | 0.30 | 3.31 | 2.01 | 0 | 0 | 0.05 | 0 | 5.39 | 0 | 0.95 | 0 | 0.32 | 2.60 | 0.38 | 0.78 | 11.42 | 3.23 | 1.44 |
| 3.85 | 0 | 0 | 0 | 0.37 | 0.69 | 1.72 | 0 | 0 | 0.14 | 0 | 4.87 | 0 | 0.96 | 0 | 0.39 | 2.35 | 0.60 | 0.87 | 7.73 | 2.98 | 1.44 |
| 3.95 | 0 | 0 | 0 | 0.61 | 0.13 | 1.43 | 0 | 0 | 0.45 | 0 | 3.81 | 0 | 0.95 | 0.17 | 0.32 | 1.97 | 0.86 | 0.99 | 4.20 | 2.79 | 1.32 |
| 4.05 | 0 | 0 | 0 | 1.00 | 0 | 1.33 | 0 | 0 | 0.96 | 0 | 2.59 | 0 | 1.01 | 0.45 | 0.38 | 1.56 | 1.12 | 1.11 | 0.66 | 1.94 | 1.06 |
| 4.15 | 0 | 0 | 0 | 1.53 | 0 | 1.19 | 0 | 0 | 1.70 | 0 | 1.48 | 0 | 1.20 | 0.67 | 0.37 | 1.25 | 1.38 | 1.26 | 0.32 | 1.17 | 1.02 |
| 4.25 | 0 | 0 | 0 | 1.95 | 0 | 0.79 | 0 | 0 | 2.39 | 0 | 0.99 | 0 | 1.55 | 1.24 | 0.44 | 0.99 | 1.63 | 1.26 | 0 | 0.84 | 1.09 |
| 4.35 | 0 | 0 | 0 | 2.14 | 0 | 0.62 | 0 | 0.07 | 2.72 | 0 | 0.71 | 0 | 1.78 | 2.44 | 0.30 | 0.72 | 1.86 | 1.33 | 0 | 0.61 | 0.90 |
| 4.45 | 0 | 0 | 0.03 | 2.26 | 0 | 0.61 | 0 | 0.34 | 2.70 | 0.02 | 0.69 | 0 | 1.67 | 2.44 | 0.27 | 0.56 | 1.88 | 1.25 | 0 | 0.56 | 1.05 |
| 4.55 | 0 | 0.02 | 0.07 | 2.06 | 0 | 0.46 | 0 | 0.83 | 2.26 | 0.07 | 0.68 | 0 | 1.62 | 2.50 | 0.12 | 0.47 | 1.75 | 1.16 | 0 | 0.48 | 0.79 |
| 4.65 | 0 | 0.17 | 0.22 | 1.68 | 0 | 0.40 | 0.03 | 1.51 | 1.74 | 0.06 | 0.57 | 0 | 1.47 | 2.17 | 0.15 | 0.43 | 1.54 | 1.17 | 0 | 0.50 | 0.82 |
| 4.75 | 0.06 | 0.16 | 1.20 | 1.30 | 0.06 | 0.32 | 0.21 | 2.43 | 1.20 | 0.14 | 0.64 | 0 | 1.20 | 1.48 | 0.11 | 0.43 | 1.27 | 1.12 | 0 | 0.29 | 0.75 |
| 4.85 | 0.23 | 0.69 | 1.64 | 0.99 | 0.17 | 0.30 | 0.66 | 3.01 | 0.80 | 0.60 | 0.68 | 0 | 1.06 | 1.30 | 0.10 | 0.45 | 1.05 | 1.01 | 0 | 0.24 | 0.82 |
| 4.95 | 0.77 | 1.33 | 3.33 | 0.79 | 0.22 | 0.31 | 1.50 | 2.87 | 0.51 | 1.04 | 0.88 | 0 | 0.97 | 2.19 | 0.07 | 0.54 | 0.80 | 0.97 | 0 | 0.28 | 0.85 |
| 5.05 | 1.07 | 2.06 | 3.84 | 0.71 | 0.43 | 0.43 | 2.98 | 2.35 | 0.37 | 1.62 | 0.77 | 0.16 | 0.85 | 2.40 | 0.09 | 0.60 | 0.76 | 0.95 | 0 | 0.24 | 0.87 |
| 5.15 | 1.75 | 2.95 | 4.59 | 0.75 | 0.95 | 0.36 | 4.49 | 2.34 | 0.31 | 2.09 | 0.73 | 0.41 | 0.76 | 2.77 | 0.18 | 0.65 | 0.66 | 0.93 | 0 | 0.21 | 0.97 |
| 5.25 | 1.58 | 3.37 | 4.47 | 0.76 | 1.33 | 0.43 | 4.85 | 2.35 | 0.31 | 2.39 | 0.72 | 0.59 | 0.72 | 2.89 | 0.18 | 0.70 | 0.58 | 0.93 | 0 | 0.33 | 0.92 |
| 5.35 | 2.48 | 3.44 | 3.28 | 0.81 | 1.54 | 0.40 | 4.02 | 2.25 | 0.41 | 2.00 | 0.47 | 1.28 | 0.77 | 2.66 | 0.28 | 0.70 | 0.62 | 1.01 | 0 | 0.42 | 1.01 |
| 5.45 | 1.92 | 3.04 | 2.93 | 0.79 | 1.62 | 0.41 | 2.83 | 1.92 | 0.57 | 1.43 | 0.46 | 2.97 | 0.81 | 2.31 | 0.49 | 0.65 | 0.79 | 1.10 | 0 | 0.53 | 1.05 |
| 5.55 | 2.21 | 2.31 | 1.74 | 0.83 | 1.57 | 0.50 | 2.26 | 1.86 | 0.77 | 0.99 | 0.37 | 2.69 | 0.83 | 1.35 | 0.50 | 0.62 | 1.09 | 1.19 | 0 | 0.61 | 1.03 |
| 5.65 | 1.79 | 1.72 | 1.22 | 0.83 | 0.87 | 0.58 | 1.08 | 1.21 | 1.03 | 0.47 | 0.42 | 2.26 | 0.95 | 0.88 | 0.73 | 0.61 | 1.29 | 1.22 | 0 | 0.75 | 0.94 |
| 5.75 | 1.89 | 1.43 | 0.86 | 0.87 | 0.50 | 0.77 | 0.75 | 0.99 | 1.14 | 0.23 | 0.48 | 2.31 | 0.99 | 0.76 | 0.98 | 0.64 | 1.25 | 1.15 | 0 | 0.75 | 0.97 |
| 5.85 | 1.07 | 1.15 | 0.26 | 0.85 | 0.18 | 0.92 | 0.21 | 0.54 | 1.10 | 0.11 | 0.54 | 1.83 | 1.03 | 0.34 | 1.11 | 0.75 | 1.21 | 1.05 | 0 | 0.85 | 0.93 |
| 5.95 | 0.65 | 0.50 | 0.10 | 0.92 | 0.38 | 1.25 | 0.10 | 0.19 | 1.03 | 0.46 | 0.69 | 1.23 | 0.96 | 0.60 | 1.54 | 0.88 | 1.06 | 0.93 | 0 | 1.05 | 0.89 |

At 400 K:

| r (Å) | B–B | B–Al | B–P | B–Cl | B–Co | B–Cu | Al–Al | Al–P | Al–Cl | Al–Co | Al–Cu | P–P | P–Cl | P–Co | P–Cu | Cl–Cl | Cl–Co | Cl–Cu | Co–Co | Co–Cu | Cu–Cu |
| --- | --- | --- | --- | --- | --- | --- | --- | --- | --- | --- | --- | --- | --- | --- | --- | --- | --- | --- | --- | --- | --- |
| 1.65 | 0 | 0 | 0 | 2.91 | 0 | 0 | 0 | 0 | 0 | 0 | 0 | 0 | 0 | 0 | 0 | 0 | 0 | 0 | 0 | 0 | 0 |
| 1.75 | 0 | 0 | 0 | 15.79 | 0 | 0 | 0 | 0 | 0 | 0 | 0 | 0 | 0 | 0 | 0 | 0 | 0 | 0 | 0 | 0 | 0 |
| 1.85 | 0 | 0 | 0 | 9.87 | 0 | 0 | 0 | 0 | 0 | 0 | 0 | 0 | 2.47 | 0 | 0 | 0 | 0 | 0 | 0 | 0 | 0 |
| 1.95 | 0 | 0 | 0 | 3.51 | 0 | 0 | 0 | 0 | 0.07 | 0 | 0 | 0 | 16.69 | 0 | 0 | 0 | 0 | 0.01 | 0 | 0 | 0 |
| 2.05 | 0 | 0 | 0 | 1.08 | 0 | 0 | 0 | 0 | 5.38 | 0 | 0 | 0 | 7.85 | 0 | 1.20 | 0 | 0.05 | 0.64 | 0 | 0 | 0 |
| 2.15 | 0 | 0 | 0 | 0.15 | 0 | 0 | 0 | 0 | 16.04 | 0 | 0 | 0 | 0.98 | 0 | 5.22 | 0 | 2.65 | 3.61 | 0 | 0 | 0 |
| 2.25 | 0 | 0 | 0 | 0.02 | 0 | 0 | 0 | 0 | 5.24 | 0 | 0 | 0 | 0.02 | 0 | 4.16 | 0 | 10.86 | 5.05 | 0 | 0 | 0.01 |
| 2.35 | 0 | 0 | 0 | 0.02 | 0 | 0 | 0 | 0 | 0.27 | 0 | 0 | 0 | 0 | 0 | 1.44 | 0 | 7.71 | 3.83 | 0 | 0 | 0.14 |
| 2.45 | 0 | 0 | 0 | 0.01 | 0 | 0 | 0 | 0 | 0 | 0 | 0 | 0 | 0 | 0 | 0.26 | 0 | 2.11 | 2.34 | 0 | 0 | 0.62 |
| 2.55 | 0 | 0 | 0 | 0.01 | 0 | 0 | 0 | 0 | 0 | 0 | 0 | 0 | 0 | 0 | 0.10 | 0 | 0.32 | 1.38 | 0 | 0.02 | 1.24 |
| 2.65 | 0 | 0 | 0 | 0.01 | 0 | 0 | 0 | 0 | 0 | 0 | 0 | 0 | 0 | 0 | 0 | 0 | 0.03 | 0.82 | 0 | 0 | 1.66 |
| 2.75 | 0 | 0 | 0 | 0.02 | 0 | 0 | 0 | 0 | 0 | 0 | 0 | 0 | 0 | 0 | 0 | 0.01 | 0 | 0.58 | 0 | 0.16 | 1.91 |
| 2.85 | 0 | 0 | 0 | 0.05 | 0 | 0.02 | 0 | 0 | 0 | 0 | 0.05 | 0 | 0 | 0 | 0.02 | 0.11 | 0 | 0.47 | 0 | 0.33 | 1.94 |
| 2.95 | 0 | 0 | 0 | 0.08 | 0 | 0.05 | 0 | 0 | 0 | 0 | 0.07 | 0 | 0 | 0 | 0.02 | 0.62 | 0 | 0.39 | 0 | 0.59 | 1.78 |
| 3.05 | 0 | 0 | 0 | 0.13 | 0 | 0.12 | 0 | 0 | 0 | 0 | 0.28 | 0 | 0 | 0 | 0 | 1.09 | 0 | 0.37 | 0 | 1.32 | 1.67 |
| 3.15 | 0 | 0 | 0 | 0.15 | 0 | 0.45 | 0 | 0 | 0 | 0 | 0.35 | 0 | 0 | 0 | 0.02 | 1.20 | 0.01 | 0.40 | 0 | 2.06 | 1.77 |
| 3.25 | 0 | 0 | 0 | 0.21 | 0.40 | 0.90 | 0 | 0 | 0 | 0 | 0.74 | 0 | 0.02 | 0 | 0 | 1.07 | 0.04 | 0.42 | 0 | 2.87 | 1.60 |
| 3.35 | 0 | 0 | 0 | 0.20 | 1.50 | 1.26 | 0 | 0 | 0 | 0 | 1.35 | 0 | 0.08 | 0 | 0.06 | 1.38 | 0.06 | 0.48 | 0.37 | 3.27 | 1.47 |
| 3.45 | 0 | 0 | 0 | 0.25 | 3.65 | 1.75 | 0 | 0 | 0 | 0 | 2.17 | 0 | 0.23 | 0 | 0.09 | 2.04 | 0.09 | 0.60 | 2.11 | 3.06 | 1.47 |
| 3.55 | 0 | 0 | 0 | 0.33 | 5.41 | 2.13 | 0 | 0 | 0.01 | 0 | 3.12 | 0 | 0.49 | 0 | 0.14 | 2.48 | 0.20 | 0.69 | 4.14 | 3.17 | 1.31 |
| 3.65 | 0 | 0 | 0 | 0.30 | 4.47 | 1.76 | 0 | 0 | 0.03 | 0 | 3.88 | 0 | 0.80 | 0 | 0.21 | 2.50 | 0.21 | 0.76 | 9.28 | 3.23 | 1.25 |
| 3.75 | 0 | 0 | 0 | 0.37 | 2.54 | 1.53 | 0 | 0 | 0.08 | 0 | 4.23 | 0 | 0.90 | 0 | 0.28 | 2.33 | 0.41 | 0.79 | 8.48 | 2.70 | 1.60 |
| 3.85 | 0 | 0 | 0 | 0.59 | 1.14 | 1.35 | 0 | 0 | 0.23 | 0 | 4.23 | 0 | 0.93 | 0 | 0.43 | 2.11 | 0.56 | 0.85 | 7.68 | 2.70 | 1.40 |
| 3.95 | 0 | 0 | 0 | 0.73 | 0.27 | 1.44 | 0 | 0 | 0.46 | 0 | 3.45 | 0 | 0.99 | 0.13 | 0.39 | 1.93 | 0.78 | 0.92 | 4.42 | 2.37 | 1.30 |
| 4.05 | 0 | 0 | 0 | 1.03 | 0.09 | 1.29 | 0 | 0 | 0.95 | 0 | 2.70 | 0 | 1.06 | 0.21 | 0.46 | 1.60 | 0.92 | 1.00 | 2.33 | 2.01 | 1.31 |
| 4.15 | 0 | 0 | 0 | 1.27 | 0.12 | 1.32 | 0 | 0.03 | 1.50 | 0 | 1.85 | 0 | 1.12 | 0.94 | 0.42 | 1.34 | 1.28 | 1.09 | 0.82 | 1.43 | 1.14 |
| 4.25 | 0 | 0 | 0.04 | 1.55 | 0.23 | 1.26 | 0 | 0.03 | 2.04 | 0 | 1.41 | 0 | 1.39 | 1.59 | 0.23 | 1.08 | 1.43 | 1.13 | 0.08 | 0.86 | 1.22 |
| 4.35 | 0 | 0 | 0 | 1.71 | 0.37 | 0.92 | 0 | 0.10 | 2.41 | 0 | 1.21 | 0 | 1.45 | 1.86 | 0.22 | 0.87 | 1.61 | 1.21 | 0.07 | 0.77 | 1.13 |
| 4.45 | 0.07 | 0.02 | 0.11 | 1.78 | 0.28 | 0.97 | 0.03 | 0.33 | 2.42 | 0 | 0.91 | 0 | 1.44 | 2.13 | 0.26 | 0.68 | 1.62 | 1.21 | 0 | 0.58 | 0.97 |
| 4.55 | 0.07 | 0.07 | 0.27 | 1.81 | 0.17 | 0.70 | 0 | 0.70 | 2.09 | 0.05 | 0.86 | 0 | 1.44 | 2.71 | 0.17 | 0.56 | 1.60 | 1.17 | 0 | 0.47 | 0.91 |
| 4.65 | 0 | 0.34 | 0.59 | 1.64 | 0.20 | 0.54 | 0.23 | 1.02 | 1.77 | 0.09 | 0.65 | 0.13 | 1.38 | 2.24 | 0.16 | 0.51 | 1.58 | 1.13 | 0 | 0.49 | 0.91 |
| 4.75 | 0.19 | 0.35 | 1.02 | 1.43 | 0.09 | 0.44 | 0.58 | 2.03 | 1.43 | 0.15 | 0.73 | 0.12 | 1.31 | 2.12 | 0.12 | 0.49 | 1.31 | 1.09 | 0 | 0.45 | 0.87 |
| 4.85 | 0.18 | 0.74 | 1.55 | 1.18 | 0.12 | 0.55 | 0.87 | 2.17 | 0.98 | 0.44 | 0.61 | 0.06 | 1.15 | 2.09 | 0.10 | 0.50 | 1.18 | 1.06 | 0 | 0.35 | 0.85 |
| 4.95 | 0.40 | 1.20 | 2.61 | 1.01 | 0.26 | 0.34 | 1.75 | 2.83 | 0.68 | 0.84 | 0.62 | 0.46 | 1.12 | 1.52 | 0.18 | 0.55 | 1.00 | 1.05 | 0 | 0.22 | 0.80 |
| 5.05 | 1.21 | 1.69 | 3.52 | 1.01 | 0.28 | 0.47 | 2.76 | 2.79 | 0.53 | 1.43 | 0.77 | 0.44 | 0.96 | 2.45 | 0.19 | 0.59 | 0.93 | 1.02 | 0 | 0.27 | 0.86 |
| 5.15 | 1.01 | 2.35 | 3.76 | 1.04 | 0.26 | 0.39 | 3.53 | 2.46 | 0.42 | 1.80 | 0.73 | 0.69 | 0.88 | 2.14 | 0.20 | 0.64 | 0.80 | 1.04 | 0 | 0.27 | 0.96 |
| 5.25 | 1.78 | 2.89 | 3.95 | 0.95 | 1.12 | 0.43 | 3.92 | 2.40 | 0.40 | 2.09 | 0.71 | 0.97 | 0.94 | 2.22 | 0.37 | 0.68 | 0.73 | 1.00 | 0 | 0.31 | 0.98 |
| 5.35 | 1.67 | 2.98 | 3.14 | 0.93 | 1.03 | 0.52 | 3.58 | 2.25 | 0.52 | 2.09 | 0.57 | 2.11 | 0.88 | 1.82 | 0.40 | 0.69 | 0.73 | 1.10 | 0 | 0.34 | 0.91 |
| 5.45 | 1.66 | 2.84 | 2.75 | 0.89 | 1.63 | 0.58 | 3.66 | 1.57 | 0.62 | 1.45 | 0.47 | 1.99 | 0.84 | 1.63 | 0.47 | 0.66 | 0.86 | 1.15 | 0 | 0.51 | 0.99 |
| 5.55 | 1.87 | 2.56 | 2.10 | 0.88 | 1.35 | 0.62 | 2.37 | 1.42 | 0.80 | 1.22 | 0.42 | 2.69 | 0.87 | 1.60 | 0.59 | 0.67 | 1.04 | 1.14 | 0 | 0.59 | 0.94 |
| 5.65 | 2.07 | 1.98 | 1.76 | 0.79 | 1.43 | 0.58 | 1.31 | 1.07 | 0.99 | 0.97 | 0.49 | 2.03 | 0.86 | 1.16 | 0.67 | 0.70 | 1.21 | 1.15 | 0 | 0.78 | 0.92 |
| 5.75 | 1.45 | 1.59 | 1.17 | 0.79 | 0.79 | 0.84 | 1.00 | 0.98 | 1.08 | 0.41 | 0.53 | 1.70 | 0.89 | 1.15 | 0.88 | 0.71 | 1.15 | 1.10 | 0 | 0.86 | 0.91 |
| 5.85 | 1.85 | 1.15 | 0.82 | 0.76 | 0.74 | 1.06 | 0.55 | 0.96 | 1.01 | 0.37 | 0.53 | 1.40 | 0.94 | 1.01 | 1.17 | 0.78 | 1.15 | 1.04 | 0 | 1.11 | 0.91 |
| 5.95 | 0.83 | 0.86 | 0.62 | 0.80 | 0.58 | 1.19 | 0.25 | 0.57 | 0.99 | 0.18 | 0.61 | 1.27 | 0.93 | 0.89 | 1.28 | 0.88 | 1.06 | 0.96 | 0 | 1.14 | 0.89 |

At 525 K:

| r (Å) | B–B | B–Al | B–P | B–Cl | B–Co | B–Cu | Al–Al | Al–P | Al–Cl | Al–Co | Al–Cu | P–P | P–Cl | P–Co | P–Cu | Cl–Cl | Cl–Co | Cl–Cu | Co–Co | Co–Cu | Cu–Cu |
| --- | --- | --- | --- | --- | --- | --- | --- | --- | --- | --- | --- | --- | --- | --- | --- | --- | --- | --- | --- | --- | --- |
| 1.55 | 0 | 0 | 0 | 0.09 | 0 | 0 | 0 | 0 | 0 | 0 | 0 | 0 | 0 | 0 | 0 | 0 | 0 | 0 | 0 | 0 | 0 |
| 1.65 | 0 | 0 | 0 | 6.66 | 0 | 0 | 0 | 0 | 0 | 0 | 0 | 0 | 0 | 0 | 0 | 0 | 0 | 0 | 0 | 0 | 0 |
| 1.75 | 0 | 0 | 0 | 18.82 | 0 | 0 | 0 | 0 | 0 | 0 | 0 | 0 | 0.01 | 0 | 0 | 0 | 0 | 0 | 0 | 0 | 0 |
| 1.85 | 0 | 0 | 0 | 7.23 | 0 | 0 | 0 | 0 | 0 | 0 | 0 | 0 | 4.37 | 0 | 0 | 0 | 0 | 0 | 0 | 0 | 0 |
| 1.95 | 0 | 0 | 0 | 1.86 | 0 | 0 | 0 | 0 | 0.30 | 0 | 0 | 0 | 15.79 | 0 | 0 | 0 | 0 | 0.04 | 0 | 0 | 0 |
| 2.05 | 0 | 0 | 0 | 0.31 | 0 | 0 | 0 | 0 | 7.29 | 0 | 0 | 0 | 9.02 | 0 | 0.92 | 0 | 0.08 | 1.31 | 0 | 0 | 0 |
| 2.15 | 0 | 0 | 0 | 0.05 | 0 | 0 | 0 | 0 | 15.23 | 0 | 0 | 0 | 1.61 | 0 | 4.23 | 0 | 2.87 | 4.62 | 0 | 0 | 0 |
| 2.25 | 0 | 0 | 0 | 0.01 | 0 | 0 | 0 | 0 | 6.05 | 0 | 0 | 0 | 0.05 | 0 | 3.09 | 0 | 10.81 | 4.96 | 0 | 0 | 0.04 |
| 2.35 | 0 | 0 | 0 | 0 | 0 | 0 | 0 | 0 | 0.88 | 0 | 0 | 0 | 0 | 0 | 1.73 | 0 | 9.03 | 3.21 | 0 | 0 | 0.22 |
| 2.45 | 0 | 0 | 0 | 0 | 0 | 0 | 0 | 0 | 0.04 | 0 | 0 | 0 | 0 | 0 | 0.32 | 0 | 2.52 | 1.83 | 0 | 0.03 | 0.85 |
| 2.55 | 0 | 0 | 0 | 0 | 0 | 0.03 | 0 | 0 | 0 | 0 | 0 | 0 | 0 | 0 | 0.24 | 0 | 0.55 | 1.10 | 0 | 0.11 | 1.44 |
| 2.65 | 0 | 0 | 0 | 0 | 0 | 0.03 | 0 | 0 | 0 | 0 | 0.03 | 0 | 0 | 0 | 0.03 | 0 | 0.17 | 0.77 | 0 | 0.22 | 2.18 |
| 2.75 | 0 | 0 | 0 | 0.01 | 0 | 0.09 | 0 | 0 | 0 | 0 | 0.20 | 0 | 0 | 0 | 0.05 | 0.02 | 0.07 | 0.56 | 0 | 1.03 | 2.47 |
| 2.85 | 0 | 0 | 0 | 0.02 | 0 | 0.11 | 0 | 0 | 0 | 0 | 0.64 | 0 | 0 | 0 | 0 | 0.17 | 0.04 | 0.52 | 0 | 1.27 | 2.17 |
| 2.95 | 0 | 0 | 0 | 0.06 | 0 | 0.22 | 0 | 0 | 0 | 0 | 0.94 | 0 | 0.01 | 0 | 0 | 0.68 | 0.05 | 0.47 | 0 | 1.88 | 2.17 |
| 3.05 | 0 | 0 | 0 | 0.10 | 0.17 | 0.24 | 0 | 0 | 0 | 0 | 1.54 | 0 | 0.02 | 0 | 0.06 | 1.21 | 0.08 | 0.55 | 0 | 2.96 | 2.01 |
| 3.15 | 0 | 0 | 0 | 0.11 | 0.62 | 0.24 | 0 | 0 | 0 | 0 | 1.86 | 0 | 0.10 | 0 | 0.05 | 1.35 | 0.10 | 0.54 | 0.46 | 2.47 | 1.95 |
| 3.25 | 0 | 0 | 0 | 0.19 | 0.95 | 0.54 | 0 | 0 | 0.02 | 0 | 1.86 | 0 | 0.12 | 0 | 0.02 | 1.41 | 0.14 | 0.65 | 0.87 | 3.00 | 2.09 |
| 3.35 | 0 | 0 | 0 | 0.18 | 1.38 | 0.54 | 0 | 0 | 0.04 | 0 | 2.11 | 0 | 0.24 | 0 | 0.14 | 1.67 | 0.12 | 0.64 | 2.06 | 3.50 | 1.89 |
| 3.45 | 0 | 0 | 0 | 0.30 | 2.07 | 0.70 | 0 | 0 | 0.07 | 0 | 1.96 | 0 | 0.30 | 0 | 0.13 | 2.04 | 0.18 | 0.77 | 2.08 | 3.64 | 1.70 |
| 3.55 | 0 | 0 | 0 | 0.42 | 1.24 | 0.63 | 0 | 0 | 0.15 | 0 | 2.08 | 0 | 0.43 | 0 | 0.18 | 2.19 | 0.27 | 0.87 | 3.56 | 3.06 | 1.78 |
| 3.65 | 0 | 0 | 0 | 0.53 | 1.29 | 0.49 | 0 | 0.04 | 0.22 | 0 | 2.34 | 0 | 0.61 | 0 | 0.25 | 2.08 | 0.31 | 0.88 | 7.56 | 2.64 | 1.73 |
| 3.75 | 0 | 0.04 | 0.05 | 0.49 | 0.78 | 0.50 | 0 | 0.07 | 0.34 | 0 | 2.43 | 0 | 0.77 | 0 | 0.17 | 1.87 | 0.44 | 0.87 | 5.94 | 2.40 | 1.45 |
| 3.85 | 0 | 0 | 0.26 | 0.72 | 0.42 | 0.69 | 0 | 0.04 | 0.41 | 0 | 2.14 | 0 | 0.85 | 0 | 0.28 | 1.65 | 0.51 | 0.84 | 6.71 | 2.47 | 1.50 |
| 3.95 | 0.20 | 0.07 | 0.35 | 0.83 | 0.20 | 0.66 | 0 | 0 | 0.62 | 0.07 | 1.71 | 0 | 0.97 | 0.05 | 0.20 | 1.47 | 0.59 | 0.83 | 4.69 | 1.83 | 1.39 |
| 4.05 | 0.19 | 0.13 | 0.33 | 0.89 | 0.28 | 0.76 | 0 | 0.16 | 0.67 | 0 | 1.54 | 0 | 0.91 | 0.10 | 0.24 | 1.35 | 0.72 | 0.90 | 3.69 | 1.63 | 1.29 |
| 4.15 | 0.09 | 0.36 | 0.40 | 1.03 | 0.27 | 0.72 | 0 | 0.24 | 0.90 | 0 | 1.28 | 0 | 0.99 | 0.14 | 0.31 | 1.23 | 0.79 | 0.89 | 2.44 | 1.27 | 1.10 |
| 4.25 | 0.35 | 0.26 | 0.99 | 1.13 | 0.25 | 0.92 | 0 | 0.55 | 0.91 | 0.06 | 1.08 | 0 | 1.11 | 0.04 | 0.32 | 1.18 | 0.88 | 0.94 | 1.38 | 0.88 | 1.09 |
| 4.35 | 0.08 | 0.30 | 0.95 | 1.08 | 0.37 | 0.86 | 0.04 | 0.55 | 1.08 | 0.03 | 0.94 | 0 | 1.04 | 0.20 | 0.34 | 1.00 | 0.95 | 0.97 | 1.06 | 0.84 | 0.90 |
| 4.45 | 0.16 | 0.55 | 0.62 | 1.20 | 0.31 | 1.02 | 0.04 | 0.63 | 1.19 | 0.05 | 0.91 | 0 | 1.02 | 0.19 | 0.53 | 0.85 | 1.01 | 1.01 | 0.39 | 0.74 | 0.99 |
| 4.55 | 0.30 | 0.52 | 0.83 | 1.19 | 0.56 | 0.85 | 0.13 | 0.87 | 1.17 | 0.20 | 0.71 | 0 | 1.14 | 0.41 | 0.52 | 0.76 | 1.09 | 0.99 | 0 | 0.66 | 0.86 |
| 4.65 | 0.57 | 0.76 | 1.29 | 1.27 | 1.07 | 1.05 | 0.25 | 1.03 | 1.28 | 0.31 | 0.58 | 0 | 1.17 | 0.72 | 0.60 | 0.69 | 1.18 | 1.02 | 0 | 0.66 | 0.79 |
| 4.75 | 0.48 | 1.05 | 1.65 | 1.45 | 0.55 | 0.86 | 0.49 | 1.26 | 1.23 | 0.28 | 0.77 | 0.14 | 1.26 | 0.38 | 0.62 | 0.67 | 1.03 | 1.05 | 0.07 | 0.62 | 0.83 |
| 4.85 | 0.20 | 1.38 | 1.25 | 1.43 | 1.32 | 1.06 | 0.73 | 1.60 | 1.21 | 0.33 | 0.63 | 0.26 | 1.39 | 0.86 | 0.70 | 0.64 | 1.13 | 1.08 | 0 | 0.62 | 0.83 |
| 4.95 | 0.44 | 1.41 | 1.71 | 1.42 | 0.79 | 0.86 | 1.04 | 1.84 | 1.23 | 0.44 | 0.69 | 0.13 | 1.35 | 0.88 | 0.73 | 0.64 | 1.20 | 1.13 | 0 | 0.65 | 0.78 |
| 5.05 | 0.61 | 1.24 | 1.61 | 1.35 | 1.37 | 0.82 | 1.21 | 1.68 | 1.35 | 0.43 | 0.77 | 0.49 | 1.48 | 1.55 | 0.79 | 0.65 | 1.19 | 1.08 | 0 | 0.64 | 0.79 |
| 5.15 | 0.58 | 1.71 | 1.99 | 1.43 | 1.49 | 1.13 | 1.01 | 1.72 | 1.37 | 0.47 | 0.80 | 0.53 | 1.43 | 1.69 | 0.88 | 0.64 | 1.26 | 1.15 | 0 | 0.58 | 0.85 |
| 5.25 | 0.90 | 1.37 | 1.91 | 1.28 | 1.44 | 0.98 | 1.35 | 2.02 | 1.41 | 0.56 | 0.83 | 0.84 | 1.28 | 1.44 | 0.81 | 0.68 | 1.21 | 1.16 | 0 | 0.73 | 0.79 |
| 5.35 | 0.65 | 1.66 | 2.09 | 1.17 | 1.03 | 1.24 | 1.04 | 2.08 | 1.37 | 0.90 | 1.07 | 0.81 | 1.27 | 1.68 | 0.99 | 0.69 | 1.34 | 1.19 | 0 | 0.69 | 0.79 |
| 5.45 | 1.04 | 1.65 | 1.80 | 1.09 | 1.51 | 1.22 | 1.23 | 2.02 | 1.37 | 0.99 | 0.87 | 0.78 | 1.17 | 1.85 | 1.03 | 0.76 | 1.30 | 1.16 | 0 | 0.78 | 0.81 |
| 5.55 | 1.01 | 1.91 | 1.89 | 0.99 | 1.49 | 1.15 | 1.48 | 2.28 | 1.25 | 1.06 | 0.93 | 0.95 | 0.99 | 2.04 | 1.17 | 0.81 | 1.46 | 1.14 | 0 | 0.77 | 0.84 |
| 5.65 | 0.92 | 1.57 | 1.99 | 1.00 | 1.33 | 1.20 | 1.30 | 2.01 | 1.21 | 0.87 | 0.92 | 1.17 | 0.92 | 2.65 | 1.03 | 0.84 | 1.37 | 1.10 | 0 | 0.89 | 0.82 |
| 5.75 | 1.17 | 1.77 | 1.92 | 0.92 | 1.31 | 1.12 | 1.08 | 1.94 | 1.13 | 1.16 | 1.05 | 1.13 | 0.88 | 2.21 | 1.13 | 0.93 | 1.28 | 1.06 | 0 | 0.84 | 0.88 |
| 5.85 | 1.09 | 1.78 | 1.50 | 0.89 | 1.92 | 1.28 | 1.13 | 1.83 | 1.07 | 1.33 | 1.01 | 1.13 | 0.85 | 2.11 | 1.18 | 0.98 | 1.11 | 1.00 | 0 | 0.95 | 0.89 |
| 5.95 | 1.05 | 1.71 | 1.71 | 0.86 | 1.42 | 1.25 | 1.17 | 1.90 | 1.02 | 1.05 | 1.13 | 0.92 | 0.89 | 2.12 | 1.28 | 1.04 | 1.12 | 0.99 | 0 | 1.00 | 0.86 |

At 650 K:

| r (Å) | B–B | B–Al | B–P | B–Cl | B–Co | B–Cu | Al–Al | Al–P | Al–Cl | Al–Co | Al–Cu | P–P | P–Cl | P–Co | P–Cu | Cl–Cl | Cl–Co | Cl–Cu | Co–Co | Co–Cu | Cu–Cu |
| --- | --- | --- | --- | --- | --- | --- | --- | --- | --- | --- | --- | --- | --- | --- | --- | --- | --- | --- | --- | --- | --- |
| 1.55 | 0 | 0 | 0 | 0.25 | 0 | 0 | 0 | 0 | 0 | 0 | 0 | 0 | 0 | 0 | 0 | 0 | 0 | 0 | 0 | 0 | 0 |
| 1.65 | 0 | 0 | 0 | 9.33 | 0 | 0 | 0 | 0 | 0 | 0 | 0 | 0 | 0 | 0 | 0 | 0 | 0 | 0 | 0 | 0 | 0 |
| 1.75 | 0 | 0 | 0 | 21.77 | 0 | 0 | 0 | 0 | 0 | 0 | 0 | 0 | 0.11 | 0 | 0 | 0 | 0 | 0 | 0 | 0 | 0 |
| 1.85 | 0 | 0 | 0 | 6.26 | 0 | 0 | 0 | 0 | 0 | 0 | 0 | 0 | 5.10 | 0 | 0 | 0 | 0 | 0 | 0 | 0 | 0 |
| 1.95 | 0 | 0 | 0 | 0.53 | 0 | 0 | 0 | 0 | 0.68 | 0 | 0 | 0 | 15.88 | 0 | 0 | 0 | 0 | 0.14 | 0 | 0 | 0 |
| 2.05 | 0 | 0 | 0 | 0 | 0 | 0 | 0 | 0 | 8.45 | 0 | 0 | 0 | 10.56 | 0 | 0.59 | 0 | 0.31 | 2.04 | 0 | 0 | 0 |
| 2.15 | 0 | 0 | 0 | 0 | 0 | 0 | 0 | 0 | 15.19 | 0 | 0 | 0 | 2.54 | 0 | 1.58 | 0 | 3.83 | 5.44 | 0 | 0 | 0.02 |
| 2.25 | 0 | 0 | 0 | 0 | 0 | 0 | 0 | 0 | 7.07 | 0 | 0 | 0 | 0.23 | 0 | 1.77 | 0 | 10.87 | 5.11 | 0 | 0 | 0.03 |
| 2.35 | 0 | 0 | 0 | 0 | 0 | 0 | 0 | 0 | 1.65 | 0 | 0 | 0 | 0.02 | 0 | 0.95 | 0 | 8.67 | 3.08 | 0 | 0.03 | 0.42 |
| 2.45 | 0 | 0 | 0 | 0 | 0 | 0 | 0 | 0 | 0.24 | 0 | 0.02 | 0 | 0 | 0 | 0.26 | 0 | 3.81 | 1.76 | 0 | 0.06 | 0.98 |
| 2.55 | 0 | 0 | 0 | 0.01 | 0 | 0 | 0 | 0 | 0.03 | 0 | 0.06 | 0 | 0 | 0 | 0.12 | 0 | 1.11 | 1.05 | 0 | 0.33 | 1.53 |
| 2.65 | 0 | 0 | 0 | 0 | 0 | 0 | 0 | 0 | 0 | 0 | 0.17 | 0 | 0 | 0 | 0.05 | 0 | 0.32 | 0.78 | 0 | 0.47 | 1.90 |
| 2.75 | 0 | 0 | 0 | 0.01 | 0 | 0 | 0 | 0 | 0 | 0 | 0.47 | 0 | 0.01 | 0 | 0.03 | 0.03 | 0.14 | 0.62 | 0.46 | 0.92 | 2.31 |
| 2.85 | 0 | 0 | 0 | 0.01 | 0 | 0 | 0 | 0 | 0 | 0 | 0.79 | 0 | 0 | 0 | 0 | 0.23 | 0.05 | 0.58 | 1.28 | 1.50 | 2.36 |
| 2.95 | 0 | 0 | 0 | 0.03 | 0 | 0.04 | 0 | 0 | 0 | 0 | 1.04 | 0 | 0.03 | 0 | 0.02 | 0.70 | 0.04 | 0.55 | 1.82 | 1.85 | 2.49 |
| 3.05 | 0 | 0 | 0 | 0.06 | 0 | 0.04 | 0 | 0 | 0 | 0 | 1.55 | 0 | 0.02 | 0 | 0.08 | 1.17 | 0.03 | 0.56 | 6.54 | 2.45 | 2.15 |
| 3.15 | 0 | 0 | 0 | 0.10 | 0 | 0.12 | 0 | 0 | 0 | 0 | 1.90 | 0 | 0.04 | 0 | 0.10 | 1.44 | 0.06 | 0.59 | 3.18 | 3.10 | 1.87 |
| 3.25 | 0 | 0 | 0.08 | 0.12 | 0 | 0.04 | 0 | 0 | 0.03 | 0 | 2.11 | 0 | 0.09 | 0 | 0.07 | 1.49 | 0.09 | 0.65 | 4.29 | 2.77 | 2.21 |
| 3.35 | 0 | 0 | 0 | 0.27 | 0 | 0.21 | 0 | 0 | 0.03 | 0 | 2.38 | 0 | 0.14 | 0 | 0.05 | 1.61 | 0.11 | 0.71 | 4.49 | 3.63 | 2.19 |
| 3.45 | 0 | 0 | 0.07 | 0.35 | 0 | 0.18 | 0 | 0.05 | 0.07 | 0 | 2.39 | 0 | 0.31 | 0 | 0.15 | 1.95 | 0.16 | 0.74 | 4.81 | 3.25 | 2.16 |
| 3.55 | 0 | 0 | 0 | 0.33 | 0 | 0.23 | 0 | 0 | 0.11 | 0.09 | 2.26 | 0 | 0.43 | 0 | 0.05 | 2.02 | 0.21 | 0.77 | 3.73 | 3.23 | 2.17 |
| 3.65 | 0.13 | 0 | 0.20 | 0.37 | 0 | 0.29 | 0 | 0 | 0.18 | 0.04 | 2.13 | 0 | 0.52 | 0.07 | 0.12 | 1.91 | 0.22 | 0.80 | 3.92 | 2.83 | 2.22 |
| 3.75 | 0.24 | 0 | 0.19 | 0.45 | 0.06 | 0.32 | 0 | 0.04 | 0.25 | 0.08 | 1.83 | 0 | 0.59 | 0.06 | 0.12 | 1.72 | 0.32 | 0.86 | 4.58 | 2.89 | 1.72 |
| 3.85 | 0.12 | 0 | 0.06 | 0.69 | 0 | 0.27 | 0 | 0.08 | 0.37 | 0 | 1.80 | 0 | 0.52 | 0.06 | 0.18 | 1.54 | 0.45 | 0.83 | 4.95 | 2.51 | 1.97 |
| 3.95 | 0.33 | 0.04 | 0.28 | 0.68 | 0 | 0.47 | 0 | 0.11 | 0.43 | 0.07 | 1.72 | 0 | 0.72 | 0.06 | 0.16 | 1.42 | 0.55 | 0.86 | 3.69 | 1.79 | 1.61 |
| 4.05 | 0.53 | 0.03 | 0.16 | 0.76 | 0.05 | 0.34 | 0 | 0.03 | 0.61 | 0.07 | 1.51 | 0.22 | 0.86 | 0.21 | 0.19 | 1.31 | 0.63 | 0.87 | 4.46 | 1.76 | 1.44 |
| 4.15 | 1.01 | 0.13 | 0.25 | 0.83 | 0.05 | 0.55 | 0 | 0.13 | 0.73 | 0.03 | 1.38 | 0.10 | 0.89 | 0.05 | 0.26 | 1.24 | 0.68 | 0.87 | 1.93 | 1.56 | 1.37 |
| 4.25 | 0.97 | 0.19 | 0.29 | 0.88 | 0.05 | 0.60 | 0 | 0.19 | 0.80 | 0.10 | 1.10 | 0.10 | 0.90 | 0.10 | 0.23 | 1.19 | 0.78 | 0.95 | 0.96 | 1.19 | 1.35 |
| 4.35 | 0.55 | 0.31 | 0.55 | 1.03 | 0.14 | 0.51 | 0 | 0.25 | 0.86 | 0.15 | 1.14 | 0 | 0.94 | 0.23 | 0.32 | 1.02 | 0.88 | 0.97 | 1.02 | 1.03 | 1.23 |
| 4.45 | 1.15 | 0.56 | 0.92 | 1.10 | 0.48 | 0.61 | 0 | 0.32 | 0.93 | 0.24 | 0.90 | 0.18 | 1.09 | 0.40 | 0.36 | 0.93 | 0.99 | 0.95 | 0.35 | 0.92 | 1.11 |
| 4.55 | 1.17 | 0.62 | 0.63 | 0.99 | 0.42 | 0.62 | 0.15 | 0.47 | 1.05 | 0.06 | 0.84 | 0.17 | 1.08 | 0.34 | 0.44 | 0.82 | 1.07 | 1.01 | 0.17 | 0.81 | 1.12 |
| 4.65 | 1.29 | 0.51 | 0.93 | 1.23 | 0.52 | 0.61 | 0.07 | 0.75 | 1.09 | 0.13 | 0.84 | 0.24 | 1.17 | 0.40 | 0.52 | 0.74 | 1.02 | 1.00 | 0.08 | 0.74 | 0.98 |
| 4.75 | 1.01 | 0.80 | 0.85 | 1.17 | 0.50 | 0.50 | 0.38 | 0.64 | 1.20 | 0.31 | 0.88 | 0.31 | 1.26 | 0.77 | 0.58 | 0.72 | 1.24 | 1.07 | 0.15 | 0.76 | 0.97 |
| 4.85 | 1.56 | 0.96 | 0.85 | 1.28 | 0.63 | 0.64 | 0.40 | 0.91 | 1.27 | 0.37 | 1.06 | 0.22 | 1.22 | 1.11 | 0.61 | 0.69 | 1.16 | 1.14 | 0 | 0.89 | 0.97 |
| 4.95 | 1.92 | 1.14 | 0.96 | 1.21 | 0.60 | 0.54 | 0.35 | 1.54 | 1.29 | 0.31 | 0.86 | 0.36 | 1.28 | 0.85 | 0.82 | 0.69 | 1.23 | 1.13 | 0.07 | 0.83 | 1.03 |
| 5.05 | 1.44 | 0.91 | 1.57 | 1.35 | 0.65 | 0.72 | 0.64 | 1.73 | 1.37 | 0.50 | 0.85 | 0.61 | 1.34 | 1.16 | 0.90 | 0.70 | 1.26 | 1.15 | 0.07 | 0.75 | 1.00 |
| 5.15 | 1.71 | 1.33 | 1.90 | 1.19 | 0.63 | 0.65 | 0.73 | 1.88 | 1.34 | 0.53 | 1.00 | 0.52 | 1.24 | 1.35 | 0.99 | 0.69 | 1.19 | 1.17 | 0.13 | 0.85 | 1.04 |
| 5.25 | 2.34 | 1.41 | 1.52 | 1.23 | 0.98 | 0.72 | 1.01 | 1.81 | 1.36 | 0.63 | 1.00 | 0.31 | 1.23 | 1.77 | 0.99 | 0.72 | 1.34 | 1.20 | 0.06 | 0.84 | 0.96 |
| 5.35 | 1.52 | 1.34 | 1.52 | 1.18 | 0.76 | 0.85 | 0.87 | 2.19 | 1.36 | 0.73 | 1.01 | 0.91 | 1.16 | 1.21 | 0.92 | 0.75 | 1.28 | 1.24 | 0.49 | 0.93 | 1.08 |
| 5.45 | 2.11 | 1.80 | 1.55 | 1.14 | 0.67 | 0.82 | 1.09 | 1.80 | 1.35 | 0.90 | 0.97 | 0.59 | 1.07 | 2.08 | 1.08 | 0.80 | 1.35 | 1.19 | 0.06 | 0.93 | 1.03 |
| 5.55 | 1.70 | 1.88 | 2.12 | 1.06 | 1.02 | 0.75 | 1.25 | 1.49 | 1.27 | 1.09 | 0.94 | 0.79 | 0.99 | 1.92 | 1.03 | 0.81 | 1.34 | 1.16 | 0.11 | 0.86 | 1.09 |
| 5.65 | 2.02 | 1.49 | 2.13 | 1.07 | 0.98 | 0.78 | 1.09 | 2.20 | 1.19 | 0.93 | 0.99 | 0.71 | 0.94 | 1.94 | 1.25 | 0.87 | 1.30 | 1.15 | 0.05 | 1.07 | 1.04 |
| 5.75 | 2.16 | 1.68 | 2.11 | 0.96 | 0.84 | 0.87 | 1.36 | 1.83 | 1.21 | 1.60 | 1.00 | 0.89 | 1.01 | 1.95 | 1.25 | 0.90 | 1.23 | 1.07 | 0.21 | 1.15 | 1.02 |
| 5.85 | 1.58 | 1.54 | 2.60 | 0.93 | 1.04 | 0.75 | 1.38 | 2.17 | 1.12 | 1.39 | 1.02 | 0.81 | 0.95 | 1.75 | 1.05 | 0.95 | 1.12 | 1.04 | 0.41 | 1.33 | 1.17 |
| 5.95 | 1.92 | 1.34 | 2.53 | 0.97 | 0.93 | 0.87 | 1.56 | 1.67 | 1.08 | 1.16 | 1.22 | 1.28 | 0.94 | 1.77 | 1.03 | 0.99 | 1.08 | 1.00 | 0.25 | 1.31 | 1.07 |

At 750 K:

| r (Å) | B–B | B–Al | B–P | B–Cl | B–Co | B–Cu | Al–Al | Al–P | Al–Cl | Al–Co | Al–Cu | P–P | P–Cl | P–Co | P–Cu | Cl–Cl | Cl–Co | Cl–Cu | Co–Co | Co–Cu | Cu–Cu |
| --- | --- | --- | --- | --- | --- | --- | --- | --- | --- | --- | --- | --- | --- | --- | --- | --- | --- | --- | --- | --- | --- |
| 1.55 | 0 | 0 | 0 | 0.10 | 0 | 0 | 0 | 0 | 0 | 0 | 0 | 0 | 0 | 0 | 0 | 0 | 0 | 0 | 0 | 0 | 0 |
| 1.65 | 0 | 0 | 0 | 9.47 | 0 | 0 | 0 | 0 | 0 | 0 | 0 | 0 | 0 | 0 | 0 | 0 | 0 | 0 | 0 | 0 | 0 |
| 1.75 | 0 | 0 | 0 | 22.95 | 0 | 0 | 0 | 0 | 0 | 0 | 0 | 0 | 0.03 | 0 | 0 | 0 | 0 | 0 | 0 | 0 | 0 |
| 1.85 | 0 | 0 | 0 | 6.95 | 0 | 0 | 0 | 0 | 0 | 0 | 0 | 0 | 4.80 | 0 | 0 | 0 | 0 | 0 | 0 | 0 | 0 |
| 1.95 | 0 | 0 | 0 | 0.45 | 0 | 0 | 0 | 0 | 0.64 | 0 | 0 | 0 | 17.69 | 0 | 0 | 0 | 0 | 0.20 | 0 | 0 | 0 |
| 2.05 | 0 | 0 | 0 | 0 | 0 | 0 | 0 | 0 | 8.86 | 0 | 0 | 0 | 10.41 | 0 | 0.71 | 0 | 0.37 | 2.33 | 0 | 0 | 0 |
| 2.15 | 0 | 0 | 0 | 0 | 0 | 0 | 0 | 0 | 15.46 | 0 | 0 | 0 | 2.76 | 0 | 1.88 | 0 | 4.62 | 5.60 | 0 | 0 | 0 |
| 2.25 | 0 | 0 | 0 | 0 | 0 | 0 | 0 | 0 | 7.84 | 0 | 0 | 0 | 0.32 | 0 | 1.17 | 0 | 10.39 | 4.97 | 0 | 0 | 0.05 |
| 2.35 | 0 | 0 | 0 | 0 | 0 | 0 | 0 | 0 | 1.74 | 0 | 0 | 0 | 0.02 | 0 | 1.03 | 0 | 8.92 | 3.11 | 0 | 0.07 | 0.37 |
| 2.45 | 0 | 0 | 0 | 0 | 0 | 0 | 0 | 0 | 0.26 | 0 | 0 | 0 | 0 | 0 | 0.17 | 0 | 3.99 | 1.86 | 0 | 0 | 1.11 |
| 2.55 | 0 | 0 | 0 | 0.01 | 0 | 0 | 0 | 0 | 0.04 | 0 | 0.06 | 0 | 0 | 0 | 0.25 | 0 | 1.29 | 1.04 | 0 | 0.38 | 1.62 |
| 2.65 | 0 | 0 | 0 | 0 | 0 | 0 | 0 | 0 | 0 | 0 | 0.15 | 0 | 0 | 0 | 0.03 | 0.01 | 0.51 | 0.78 | 0 | 0.66 | 2.07 |
| 2.75 | 0 | 0 | 0 | 0.01 | 0 | 0.03 | 0 | 0 | 0 | 0 | 0.39 | 0 | 0 | 0 | 0.08 | 0.04 | 0.21 | 0.63 | 0.73 | 1.31 | 2.06 |
| 2.85 | 0 | 0 | 0 | 0.02 | 0 | 0 | 0 | 0 | 0 | 0 | 0.83 | 0 | 0 | 0 | 0.02 | 0.28 | 0.14 | 0.58 | 1.56 | 1.72 | 2.04 |
| 2.95 | 0 | 0 | 0 | 0.04 | 0.11 | 0.02 | 0 | 0 | 0.01 | 0 | 1.18 | 0 | 0.03 | 0 | 0.07 | 0.77 | 0.09 | 0.54 | 1.89 | 2.44 | 2.27 |
| 3.05 | 0 | 0 | 0 | 0.09 | 0 | 0.07 | 0 | 0 | 0 | 0 | 1.68 | 0 | 0.03 | 0 | 0.02 | 1.26 | 0.08 | 0.54 | 3.72 | 2.50 | 2.29 |
| 3.15 | 0 | 0 | 0 | 0.06 | 0 | 0.12 | 0 | 0 | 0.01 | 0.18 | 1.93 | 0 | 0.09 | 0 | 0.04 | 1.38 | 0.10 | 0.59 | 4.97 | 3.09 | 2.31 |
| 3.25 | 0 | 0 | 0.09 | 0.16 | 0 | 0.06 | 0 | 0 | 0.02 | 0.06 | 2.22 | 0 | 0.15 | 0 | 0.02 | 1.53 | 0.11 | 0.65 | 4.17 | 3.69 | 2.02 |
| 3.35 | 0 | 0 | 0 | 0.22 | 0.16 | 0.07 | 0 | 0 | 0.03 | 0.05 | 2.08 | 0 | 0.18 | 0 | 0.05 | 1.66 | 0.15 | 0.69 | 1.81 | 3.84 | 2.16 |
| 3.45 | 0 | 0 | 0.08 | 0.24 | 0.31 | 0.14 | 0 | 0 | 0.05 | 0.15 | 2.21 | 0 | 0.30 | 0 | 0.14 | 1.88 | 0.15 | 0.72 | 2.29 | 3.70 | 1.91 |
| 3.55 | 0.29 | 0 | 0 | 0.36 | 0.07 | 0.19 | 0 | 0 | 0.13 | 0.48 | 2.16 | 0 | 0.43 | 0 | 0.14 | 2.00 | 0.21 | 0.74 | 2.01 | 3.20 | 1.79 |
| 3.65 | 0 | 0 | 0 | 0.38 | 0 | 0.17 | 0 | 0 | 0.21 | 0.32 | 2.10 | 0 | 0.36 | 0.07 | 0.29 | 1.89 | 0.33 | 0.81 | 3.01 | 3.78 | 1.73 |
| 3.75 | 0.13 | 0 | 0.13 | 0.40 | 0.13 | 0.27 | 0 | 0 | 0.29 | 0.43 | 1.78 | 0 | 0.51 | 0 | 0.23 | 1.62 | 0.45 | 0.82 | 2.86 | 3.03 | 1.58 |
| 3.85 | 0.37 | 0.04 | 0.12 | 0.55 | 0.25 | 0.34 | 0 | 0.04 | 0.28 | 0.41 | 1.66 | 0 | 0.71 | 0.06 | 0.27 | 1.48 | 0.41 | 0.83 | 3.45 | 2.75 | 1.47 |
| 3.95 | 0.12 | 0.08 | 0.18 | 0.66 | 0.35 | 0.22 | 0 | 0.16 | 0.42 | 0.59 | 1.48 | 0 | 0.77 | 0.29 | 0.22 | 1.35 | 0.48 | 0.84 | 3.64 | 2.50 | 1.34 |
| 4.05 | 0.67 | 0.11 | 0.17 | 0.70 | 0.22 | 0.26 | 0 | 0.19 | 0.51 | 0.67 | 1.33 | 0.11 | 0.72 | 0.05 | 0.31 | 1.31 | 0.64 | 0.86 | 1.88 | 2.04 | 1.39 |
| 4.15 | 1.06 | 0.11 | 0.32 | 0.81 | 0.11 | 0.53 | 0 | 0.14 | 0.67 | 0.32 | 1.13 | 0 | 0.86 | 0.05 | 0.42 | 1.24 | 0.67 | 0.90 | 2.23 | 1.83 | 1.16 |
| 4.25 | 0.40 | 0.30 | 0.35 | 0.92 | 0.30 | 0.38 | 0 | 0.34 | 0.76 | 0.43 | 1.02 | 0.10 | 1.02 | 0.20 | 0.39 | 1.18 | 0.83 | 0.95 | 1.31 | 1.78 | 1.16 |
| 4.35 | 0.38 | 0.35 | 0.29 | 0.94 | 0.53 | 0.51 | 0 | 0.51 | 0.86 | 0.13 | 0.89 | 0.10 | 0.92 | 0.19 | 0.63 | 1.04 | 0.88 | 0.93 | 1.45 | 1.08 | 1.04 |
| 4.45 | 0.93 | 0.28 | 0.46 | 1.13 | 0.60 | 0.51 | 0.12 | 0.58 | 0.88 | 0.31 | 0.77 | 0 | 0.98 | 0.18 | 0.50 | 0.92 | 0.94 | 0.99 | 0.55 | 1.16 | 0.96 |
| 4.55 | 0.97 | 0.50 | 0.62 | 1.13 | 0.57 | 0.53 | 0.08 | 0.91 | 0.96 | 0.32 | 0.68 | 0.09 | 1.02 | 0.13 | 0.52 | 0.83 | 0.96 | 1.00 | 0.44 | 1.03 | 1.08 |
| 4.65 | 1.18 | 0.51 | 0.59 | 1.15 | 0.47 | 0.53 | 0.15 | 0.90 | 1.16 | 0.17 | 0.73 | 0.25 | 1.07 | 0.38 | 0.69 | 0.78 | 1.10 | 1.04 | 0.84 | 1.09 | 1.03 |
| 4.75 | 1.62 | 0.94 | 0.77 | 1.25 | 0.89 | 0.63 | 0.11 | 1.24 | 1.07 | 0.30 | 0.71 | 0.48 | 1.22 | 0.48 | 0.84 | 0.71 | 1.10 | 1.09 | 0.16 | 1.05 | 1.04 |
| 4.85 | 1.94 | 0.67 | 1.00 | 1.19 | 0.43 | 0.68 | 0.34 | 1.47 | 1.19 | 0.36 | 0.69 | 0.70 | 1.17 | 0.50 | 0.74 | 0.73 | 1.17 | 1.07 | 0.39 | 1.02 | 0.88 |
| 4.95 | 1.79 | 1.14 | 1.30 | 1.16 | 0.78 | 0.80 | 0.30 | 1.56 | 1.18 | 0.59 | 0.75 | 0.44 | 1.22 | 0.60 | 0.85 | 0.71 | 1.18 | 1.12 | 0.30 | 0.81 | 0.99 |
| 5.05 | 1.93 | 1.05 | 0.96 | 1.16 | 0.75 | 0.66 | 0.38 | 1.69 | 1.30 | 0.69 | 0.76 | 0.57 | 1.25 | 0.82 | 0.99 | 0.73 | 1.32 | 1.18 | 0.36 | 0.98 | 0.95 |
| 5.15 | 1.86 | 1.01 | 1.31 | 1.23 | 1.00 | 0.64 | 0.43 | 1.88 | 1.40 | 0.55 | 0.81 | 0.35 | 1.37 | 0.89 | 1.10 | 0.72 | 1.35 | 1.18 | 0.42 | 0.96 | 1.01 |
| 5.25 | 1.99 | 1.26 | 1.56 | 1.13 | 1.19 | 0.81 | 0.53 | 2.05 | 1.30 | 0.84 | 0.62 | 0.53 | 1.18 | 0.93 | 1.28 | 0.76 | 1.36 | 1.17 | 0.33 | 1.10 | 0.98 |
| 5.35 | 2.75 | 1.27 | 1.63 | 1.04 | 0.83 | 0.86 | 0.68 | 2.00 | 1.37 | 0.89 | 0.87 | 0.70 | 1.17 | 0.92 | 1.00 | 0.75 | 1.32 | 1.20 | 0.44 | 1.04 | 0.95 |
| 5.45 | 1.91 | 1.37 | 1.48 | 1.07 | 0.71 | 0.74 | 0.98 | 2.17 | 1.35 | 0.92 | 0.91 | 0.43 | 1.17 | 0.77 | 1.26 | 0.79 | 1.38 | 1.20 | 0.61 | 0.90 | 1.05 |
| 5.55 | 1.42 | 1.34 | 1.57 | 1.07 | 1.10 | 0.68 | 0.95 | 1.78 | 1.29 | 0.98 | 0.90 | 1.06 | 1.11 | 1.27 | 1.06 | 0.84 | 1.37 | 1.13 | 0.59 | 1.04 | 0.88 |
| 5.65 | 2.11 | 1.52 | 1.63 | 0.94 | 1.20 | 0.83 | 1.17 | 2.04 | 1.21 | 1.12 | 0.89 | 1.08 | 1.01 | 1.32 | 1.02 | 0.87 | 1.30 | 1.12 | 0.34 | 1.00 | 1.05 |
| 5.75 | 1.16 | 1.71 | 1.60 | 1.02 | 0.99 | 0.93 | 1.13 | 2.21 | 1.17 | 1.10 | 0.83 | 0.55 | 1.01 | 1.38 | 1.29 | 0.92 | 1.21 | 1.08 | 0.83 | 1.09 | 1.07 |
| 5.85 | 1.76 | 1.56 | 1.65 | 0.94 | 1.20 | 0.99 | 1.18 | 2.33 | 1.10 | 1.21 | 0.93 | 0.91 | 0.94 | 1.09 | 1.17 | 0.92 | 1.21 | 1.02 | 0.91 | 1.32 | 1.03 |
| 5.95 | 1.24 | 1.67 | 1.55 | 0.98 | 0.98 | 1.06 | 1.31 | 1.94 | 1.04 | 1.37 | 0.99 | 0.93 | 1.00 | 1.21 | 1.44 | 0.99 | 1.11 | 1.00 | 0.72 | 1.26 | 1.12 |

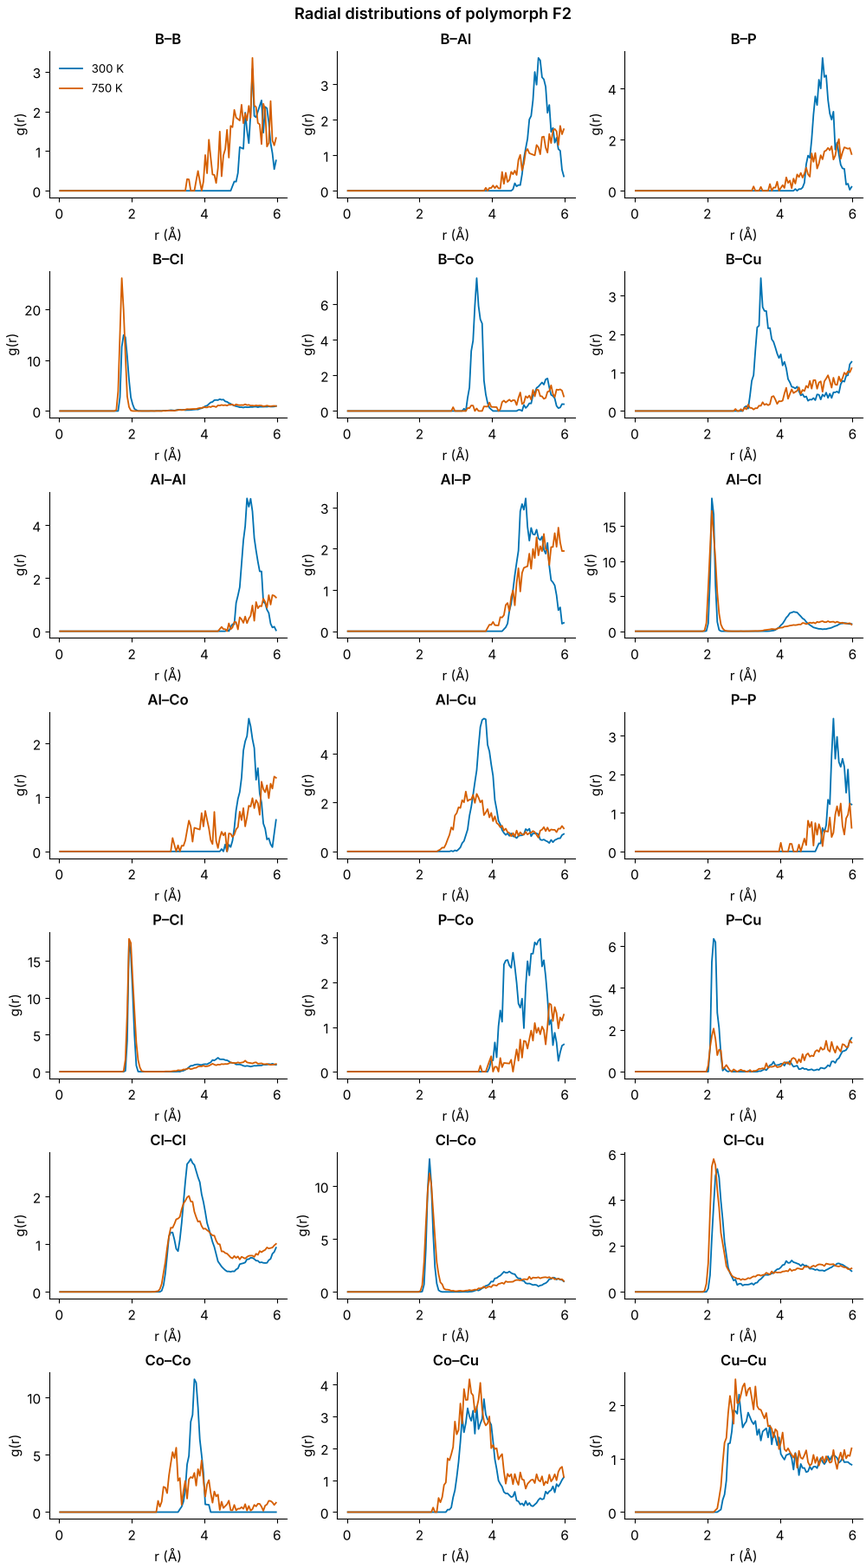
The radial distribution of each pair of elements in polymorph F2, at 300 and 750 K.

The number of neighbours is the integral of 4πr²ρ g(r) out to the minimum after the first peak, on the finer steps. A peak under 0.8 doesn't count, and a pair is left out unless g(r), smoothed, then falls to under 1 and under 0.6 of the peak within the range gathered.

| T (K) | Pair | Peak (Å) | Height | Minimum (Å) | Of the second round the first | Of the first round the second |
| --- | --- | --- | --- | --- | --- | --- |
| 750 | B–B | 4.12 | 1.3 | 4.30 | 0.07 | 0.07 |
| 300 | B–Cl | 1.78 | 14.9 | 2.40 | 3.62 | 0.20 |
| 400 | B–Cl | 1.78 | 16.9 | 2.60 | 3.49 | 0.19 |
| 525 | B–Cl | 1.73 | 20.0 | 2.40 | 3.17 | 0.18 |
| 650 | B–Cl | 1.73 | 24.1 | 2.15 | 3.00 | 0.17 |
| 750 | B–Cl | 1.73 | 26.1 | 2.15 | 3.00 | 0.17 |
| 300 | B–Co | 3.58 | 7.5 | 4.15 | 0.50 | 0.50 |
| 400 | B–Co | 3.53 | 5.7 | 4.80 | 0.50 | 0.50 |
| 525 | B–Co | 3.48 | 3.0 | 4.15 | 0.19 | 0.19 |
| 300 | B–Cu | 3.48 | 3.5 | 4.90 | 2.66 | 0.59 |
| 400 | B–Cu | 3.53 | 2.1 | 5.00 | 2.60 | 0.58 |
| 300 | Al–Cl | 2.12 | 18.9 | 2.55 | 4.00 | 0.33 |
| 400 | Al–Cl | 2.12 | 17.1 | 2.55 | 4.00 | 0.33 |
| 525 | Al–Cl | 2.12 | 16.5 | 2.65 | 4.00 | 0.33 |
| 650 | Al–Cl | 2.12 | 15.7 | 2.80 | 4.00 | 0.33 |
| 750 | Al–Cl | 2.12 | 17.1 | 2.80 | 4.00 | 0.33 |
| 300 | Al–Co | 5.23 | 2.5 | 5.85 | 0.67 | 1.00 |
| 300 | Al–Cu | 3.78 | 5.4 | 5.60 | 5.33 | 1.78 |
| 400 | Al–Cu | 3.73 | 4.7 | 5.60 | 5.16 | 1.72 |
| 525 | Al–Cu | 3.73 | 2.4 | 4.65 | 2.82 | 0.94 |
| 650 | Al–Cu | 3.33 | 2.6 | 4.55 | 2.47 | 0.82 |
| 750 | Al–Cu | 3.28 | 2.4 | 4.55 | 2.19 | 0.73 |
| 300 | P–Cl | 1.93 | 17.7 | 2.35 | 3.50 | 0.19 |
| 400 | P–Cl | 1.93 | 17.1 | 2.40 | 3.50 | 0.19 |
| 525 | P–Cl | 1.98 | 16.7 | 2.45 | 3.50 | 0.19 |
| 650 | P–Cl | 1.93 | 15.9 | 2.50 | 3.50 | 0.19 |
| 750 | P–Cl | 1.93 | 18.0 | 2.50 | 3.50 | 0.19 |
| 300 | P–Cu | 2.18 | 6.3 | 2.80 | 0.50 | 0.11 |
| 400 | P–Cu | 2.18 | 5.7 | 2.75 | 0.48 | 0.11 |
| 525 | P–Cu | 2.18 | 5.2 | 2.90 | 0.38 | 0.08 |
| 650 | P–Cu | 2.18 | 2.1 | 2.90 | 0.17 | 0.04 |
| 750 | P–Cu | 2.18 | 2.1 | 3.15 | 0.17 | 0.04 |
| 300 | Cl–Cl | 3.62 | 2.8 | 4.75 | 12.01 | 12.01 |
| 400 | Cl–Cl | 3.62 | 2.6 | 4.80 | 11.87 | 11.87 |
| 525 | Cl–Cl | 3.58 | 2.2 | 4.95 | 11.26 | 11.26 |
| 650 | Cl–Cl | 3.53 | 2.0 | 5.10 | 10.66 | 10.66 |
| 750 | Cl–Cl | 3.58 | 2.0 | 5.00 | 9.75 | 9.75 |
| 300 | Cl–Co | 2.27 | 12.6 | 2.75 | 0.22 | 4.00 |
| 400 | Cl–Co | 2.27 | 12.1 | 2.80 | 0.22 | 4.00 |
| 525 | Cl–Co | 2.27 | 12.3 | 2.90 | 0.22 | 4.03 |
| 650 | Cl–Co | 2.27 | 11.4 | 3.00 | 0.22 | 4.03 |
| 750 | Cl–Co | 2.27 | 11.2 | 3.05 | 0.23 | 4.06 |
| 300 | Cl–Cu | 2.27 | 5.3 | 3.05 | 0.89 | 3.55 |
| 400 | Cl–Cu | 2.23 | 5.2 | 3.10 | 0.88 | 3.52 |
| 525 | Cl–Cu | 2.23 | 5.3 | 2.95 | 0.75 | 3.01 |
| 650 | Cl–Cu | 2.18 | 5.7 | 3.00 | 0.74 | 2.95 |
| 750 | Cl–Cu | 2.18 | 5.8 | 3.00 | 0.72 | 2.87 |
| 300 | Co–Co | 3.73 | 11.6 | 4.30 | 1.00 | 1.00 |
| 400 | Co–Co | 3.78 | 10.1 | 4.55 | 1.00 | 1.00 |
| 525 | Co–Co | 3.68 | 7.8 | 4.90 | 1.00 | 1.00 |
| 400 | Co–Cu | 3.58 | 3.4 | 5.10 | 3.95 | 0.88 |
| 525 | Co–Cu | 3.43 | 3.8 | 5.15 | 4.12 | 0.91 |
| 650 | Co–Cu | 3.38 | 4.1 | 4.70 | 3.46 | 0.77 |
| 750 | Co–Cu | 3.38 | 4.2 | 4.95 | 4.24 | 0.94 |
| 300 | Cu–Cu | 2.88 | 2.2 | 4.75 | 3.19 | 3.19 |
| 400 | Cu–Cu | 2.83 | 2.2 | 4.95 | 3.54 | 3.54 |
| 525 | Cu–Cu | 2.73 | 2.6 | 4.90 | 3.39 | 3.39 |
| 650 | Cu–Cu | 2.98 | 2.6 | 4.80 | 3.36 | 3.36 |
| 750 | Cu–Cu | 3.03 | 2.4 | 4.90 | 3.09 | 3.09 |

### Vibrational spectra

Each element's spectrum is the power of the Fourier transform of its velocities, in overlapping windows of 4 ps, with the frequencies corrected for the time step. For comparison the 1296 harmonic modes of the same box were found at 0 K by finite displacements, up to 24.9 THz, and none is imaginary beyond 0.3i THz. The difference between the two is from expansion and anharmonic motion.

The spectrum of B in 1/THz, smoothed by a Gaussian of σ = 0.30 THz, up to 28.2 THz and without the empty rows:

| THz | Harmonic | 300 K | 400 K | 525 K | 650 K | 750 K |
| --- | --- | --- | --- | --- | --- | --- |
| 0.25 | 0.004 | 0.009 | 0.011 | 0.021 | 0.036 | 0.049 |
| 0.75 | 0.015 | 0.029 | 0.032 | 0.033 | 0.041 | 0.049 |
| 1.25 | 0.024 | 0.040 | 0.038 | 0.030 | 0.029 | 0.032 |
| 1.75 | 0.026 | 0.038 | 0.034 | 0.021 | 0.017 | 0.017 |
| 2.25 | 0.028 | 0.029 | 0.022 | 0.013 | 0.009 | 0.010 |
| 2.75 | 0.012 | 0.016 | 0.012 | 0.007 | 0.005 | 0.005 |
| 3.25 | 0.004 | 0.009 | 0.008 | 0.004 | 0.003 | 0.003 |
| 3.75 | 0.007 | 0.007 | 0.005 | 0.002 | 0.002 | 0.002 |
| 4.25 | 0.011 | 0.006 | 0.004 | 0.002 | 0.001 | 0.001 |
| 4.75 | 0.017 | 0.006 | 0.005 | 0.001 | 0.001 | 0.001 |
| 5.25 | 0.008 | 0.005 | 0.004 | 0.001 | 0.000 | 0.001 |
| 5.75 | 0.003 | 0.003 | 0.003 | 0.001 | 0.001 | 0.001 |
| 6.25 | 0.006 | 0.005 | 0.004 | 0.001 | 0.001 | 0.002 |
| 6.75 | 0.005 | 0.006 | 0.005 | 0.004 | 0.004 | 0.006 |
| 7.25 | 0.004 | 0.014 | 0.014 | 0.014 | 0.015 | 0.019 |
| 7.75 | 0.015 | 0.028 | 0.029 | 0.024 | 0.023 | 0.028 |
| 8.25 | 0.023 | 0.021 | 0.018 | 0.012 | 0.012 | 0.016 |
| 8.75 | 0.015 | 0.013 | 0.010 | 0.005 | 0.004 | 0.006 |
| 9.25 | 0.014 | 0.009 | 0.007 | 0.003 | 0.001 | 0.002 |
| 9.75 | 0.002 | 0.005 | 0.005 | 0.001 | 0.001 | 0.001 |
| 10.25 | 0.000 | 0.005 | 0.005 | 0.001 | 0.001 | 0.001 |
| 10.75 | 0.001 | 0.007 | 0.006 | 0.001 | 0.001 | 0.001 |
| 11.25 | 0.020 | 0.014 | 0.011 | 0.002 | 0.002 | 0.001 |
| 11.75 | 0.028 | 0.033 | 0.021 | 0.005 | 0.005 | 0.004 |
| 12.25 | 0.007 | 0.078 | 0.047 | 0.015 | 0.016 | 0.016 |
| 12.75 | 0.001 | 0.088 | 0.103 | 0.078 | 0.070 | 0.071 |
| 13.25 | 0.000 | 0.029 | 0.069 | 0.194 | 0.205 | 0.201 |
| 13.75 | 0.000 | 0.011 | 0.019 | 0.133 | 0.179 | 0.213 |
| 14.25 | 0.001 | 0.010 | 0.011 | 0.037 | 0.064 | 0.095 |
| 14.75 | 0.005 | 0.011 | 0.011 | 0.014 | 0.022 | 0.030 |
| 15.25 | 0.008 | 0.015 | 0.017 | 0.007 | 0.007 | 0.009 |
| 15.75 | 0.065 | 0.022 | 0.030 | 0.005 | 0.002 | 0.003 |
| 16.25 | 0.144 | 0.032 | 0.042 | 0.005 | 0.001 | 0.001 |
| 16.75 | 0.037 | 0.053 | 0.055 | 0.007 | 0.000 | 0.001 |
| 17.25 | 0.002 | 0.082 | 0.053 | 0.009 | 0.000 | 0.000 |
| 17.75 | 0.021 | 0.065 | 0.033 | 0.010 | 0.000 | 0.000 |
| 18.25 | 0.172 | 0.025 | 0.020 | 0.009 | 0.000 | 0.000 |
| 18.75 | 0.092 | 0.013 | 0.014 | 0.009 | 0.000 | 0.000 |
| 19.25 | 0.003 | 0.014 | 0.019 | 0.011 | 0.000 | 0.000 |
| 19.75 | 0.003 | 0.023 | 0.031 | 0.014 | 0.000 | 0.000 |
| 20.25 | 0.021 | 0.043 | 0.050 | 0.019 | 0.000 | 0.000 |
| 20.75 | 0.168 | 0.103 | 0.085 | 0.023 | 0.001 | 0.001 |
| 21.25 | 0.195 | 0.117 | 0.079 | 0.021 | 0.002 | 0.002 |
| 21.75 | 0.171 | 0.052 | 0.039 | 0.018 | 0.002 | 0.002 |
| 22.25 | 0.019 | 0.018 | 0.021 | 0.015 | 0.001 | 0.001 |
| 22.75 | 0.000 | 0.016 | 0.022 | 0.015 | 0.000 | 0.001 |
| 23.25 | 0.014 | 0.053 | 0.050 | 0.018 | 0.000 | 0.000 |
| 23.75 | 0.156 | 0.132 | 0.085 | 0.021 | 0.000 | 0.000 |
| 24.25 | 0.142 | 0.096 | 0.058 | 0.015 | 0.001 | 0.001 |
| 24.75 | 0.190 | 0.055 | 0.024 | 0.006 | 0.001 | 0.002 |
| 25.25 | 0.071 | 0.019 | 0.010 | 0.004 | 0.003 | 0.005 |
| 25.75 | 0.002 | 0.008 | 0.007 | 0.008 | 0.007 | 0.010 |
| 26.25 | 0.000 | 0.009 | 0.009 | 0.018 | 0.017 | 0.018 |
| 26.75 | 0.000 | 0.022 | 0.018 | 0.042 | 0.048 | 0.044 |
| 27.25 | 0.000 | 0.062 | 0.058 | 0.089 | 0.129 | 0.105 |
| 27.75 | 0.000 | 0.062 | 0.111 | 0.194 | 0.248 | 0.216 |
| 28.25 | 0.000 | 0.031 | 0.113 | 0.285 | 0.310 | 0.280 |

The spectrum of Al in 1/THz, smoothed by a Gaussian of σ = 0.30 THz, up to 28.2 THz and without the empty rows:

| THz | Harmonic | 300 K | 400 K | 525 K | 650 K | 750 K |
| --- | --- | --- | --- | --- | --- | --- |
| 0.25 | 0.009 | 0.012 | 0.014 | 0.035 | 0.049 | 0.059 |
| 0.75 | 0.032 | 0.039 | 0.039 | 0.056 | 0.064 | 0.067 |
| 1.25 | 0.049 | 0.060 | 0.058 | 0.063 | 0.057 | 0.060 |
| 1.75 | 0.061 | 0.079 | 0.070 | 0.058 | 0.045 | 0.047 |
| 2.25 | 0.085 | 0.077 | 0.061 | 0.044 | 0.033 | 0.033 |
| 2.75 | 0.071 | 0.054 | 0.046 | 0.034 | 0.026 | 0.025 |
| 3.25 | 0.042 | 0.039 | 0.036 | 0.030 | 0.023 | 0.023 |
| 3.75 | 0.032 | 0.034 | 0.032 | 0.030 | 0.026 | 0.026 |
| 4.25 | 0.047 | 0.042 | 0.040 | 0.041 | 0.041 | 0.041 |
| 4.75 | 0.090 | 0.080 | 0.077 | 0.069 | 0.074 | 0.074 |
| 5.25 | 0.081 | 0.087 | 0.086 | 0.086 | 0.092 | 0.092 |
| 5.75 | 0.028 | 0.037 | 0.038 | 0.056 | 0.055 | 0.057 |
| 6.25 | 0.014 | 0.018 | 0.017 | 0.027 | 0.025 | 0.026 |
| 6.75 | 0.017 | 0.015 | 0.013 | 0.014 | 0.014 | 0.015 |
| 7.25 | 0.012 | 0.009 | 0.008 | 0.009 | 0.009 | 0.010 |
| 7.75 | 0.002 | 0.004 | 0.004 | 0.006 | 0.007 | 0.007 |
| 8.25 | 0.001 | 0.002 | 0.003 | 0.004 | 0.006 | 0.006 |
| 8.75 | 0.001 | 0.002 | 0.002 | 0.004 | 0.006 | 0.006 |
| 9.25 | 0.000 | 0.002 | 0.002 | 0.004 | 0.007 | 0.007 |
| 9.75 | 0.002 | 0.003 | 0.003 | 0.007 | 0.009 | 0.010 |
| 10.25 | 0.006 | 0.004 | 0.004 | 0.009 | 0.011 | 0.013 |
| 10.75 | 0.002 | 0.003 | 0.004 | 0.008 | 0.011 | 0.012 |
| 11.25 | 0.000 | 0.003 | 0.004 | 0.010 | 0.016 | 0.018 |
| 11.75 | 0.000 | 0.004 | 0.006 | 0.016 | 0.034 | 0.037 |
| 12.25 | 0.000 | 0.008 | 0.012 | 0.037 | 0.069 | 0.071 |
| 12.75 | 0.022 | 0.023 | 0.034 | 0.079 | 0.105 | 0.094 |
| 13.25 | 0.093 | 0.078 | 0.110 | 0.119 | 0.124 | 0.107 |
| 13.75 | 0.054 | 0.187 | 0.225 | 0.141 | 0.125 | 0.116 |
| 14.25 | 0.215 | 0.289 | 0.281 | 0.151 | 0.135 | 0.127 |
| 14.75 | 0.384 | 0.276 | 0.234 | 0.159 | 0.136 | 0.130 |
| 15.25 | 0.321 | 0.169 | 0.163 | 0.152 | 0.121 | 0.129 |
| 15.75 | 0.067 | 0.117 | 0.129 | 0.141 | 0.117 | 0.129 |
| 16.25 | 0.066 | 0.089 | 0.081 | 0.129 | 0.120 | 0.120 |
| 16.75 | 0.082 | 0.028 | 0.027 | 0.085 | 0.094 | 0.088 |
| 17.25 | 0.008 | 0.008 | 0.009 | 0.035 | 0.044 | 0.044 |
| 17.75 | 0.000 | 0.004 | 0.004 | 0.012 | 0.016 | 0.016 |
| 18.25 | 0.001 | 0.002 | 0.002 | 0.005 | 0.006 | 0.006 |
| 18.75 | 0.000 | 0.001 | 0.001 | 0.003 | 0.003 | 0.004 |
| 19.25 | 0.000 | 0.001 | 0.001 | 0.002 | 0.003 | 0.003 |
| 19.75 | 0.000 | 0.001 | 0.001 | 0.002 | 0.002 | 0.002 |
| 20.25 | 0.000 | 0.001 | 0.001 | 0.001 | 0.001 | 0.001 |
| 20.75 | 0.000 | 0.000 | 0.000 | 0.001 | 0.001 | 0.001 |
| 21.25 | 0.000 | 0.000 | 0.000 | 0.001 | 0.001 | 0.001 |
| 21.75 | 0.000 | 0.000 | 0.000 | 0.001 | 0.001 | 0.001 |
| 22.25 | 0.000 | 0.000 | 0.000 | 0.001 | 0.001 | 0.001 |
| 22.75 | 0.000 | 0.000 | 0.000 | 0.001 | 0.001 | 0.001 |
| 23.25 | 0.000 | 0.000 | 0.001 | 0.001 | 0.001 | 0.001 |
| 23.75 | 0.000 | 0.001 | 0.001 | 0.001 | 0.001 | 0.001 |
| 24.25 | 0.000 | 0.001 | 0.001 | 0.001 | 0.001 | 0.001 |
| 24.75 | 0.000 | 0.001 | 0.001 | 0.001 | 0.001 | 0.001 |
| 25.25 | 0.000 | 0.001 | 0.001 | 0.001 | 0.001 | 0.001 |
| 25.75 | 0.000 | 0.000 | 0.001 | 0.001 | 0.001 | 0.001 |
| 26.25 | 0.000 | 0.000 | 0.000 | 0.001 | 0.001 | 0.001 |
| 26.75 | 0.000 | 0.000 | 0.001 | 0.001 | 0.001 | 0.001 |
| 27.25 | 0.000 | 0.000 | 0.001 | 0.001 | 0.001 | 0.001 |
| 27.75 | 0.000 | 0.001 | 0.001 | 0.001 | 0.001 | 0.001 |
| 28.25 | 0.000 | 0.001 | 0.001 | 0.001 | 0.001 | 0.001 |

The spectrum of P in 1/THz, smoothed by a Gaussian of σ = 0.30 THz, up to 28.2 THz and without the empty rows:

| THz | Harmonic | 300 K | 400 K | 525 K | 650 K | 750 K |
| --- | --- | --- | --- | --- | --- | --- |
| 0.25 | 0.014 | 0.024 | 0.036 | 0.051 | 0.082 | 0.101 |
| 0.75 | 0.079 | 0.087 | 0.095 | 0.079 | 0.100 | 0.110 |
| 1.25 | 0.111 | 0.106 | 0.097 | 0.075 | 0.074 | 0.080 |
| 1.75 | 0.077 | 0.069 | 0.064 | 0.053 | 0.045 | 0.048 |
| 2.25 | 0.040 | 0.035 | 0.039 | 0.034 | 0.027 | 0.027 |
| 2.75 | 0.024 | 0.031 | 0.036 | 0.028 | 0.021 | 0.019 |
| 3.25 | 0.042 | 0.039 | 0.042 | 0.027 | 0.014 | 0.014 |
| 3.75 | 0.024 | 0.020 | 0.022 | 0.015 | 0.007 | 0.008 |
| 4.25 | 0.005 | 0.007 | 0.009 | 0.007 | 0.004 | 0.005 |
| 4.75 | 0.002 | 0.005 | 0.006 | 0.005 | 0.005 | 0.006 |
| 5.25 | 0.005 | 0.006 | 0.008 | 0.008 | 0.011 | 0.014 |
| 5.75 | 0.026 | 0.022 | 0.027 | 0.020 | 0.021 | 0.023 |
| 6.25 | 0.037 | 0.030 | 0.035 | 0.026 | 0.018 | 0.019 |
| 6.75 | 0.013 | 0.016 | 0.017 | 0.017 | 0.015 | 0.020 |
| 7.25 | 0.066 | 0.057 | 0.052 | 0.051 | 0.050 | 0.067 |
| 7.75 | 0.095 | 0.086 | 0.088 | 0.081 | 0.073 | 0.101 |
| 8.25 | 0.011 | 0.033 | 0.046 | 0.034 | 0.031 | 0.045 |
| 8.75 | 0.025 | 0.036 | 0.042 | 0.020 | 0.014 | 0.015 |
| 9.25 | 0.043 | 0.019 | 0.021 | 0.014 | 0.007 | 0.008 |
| 9.75 | 0.005 | 0.005 | 0.006 | 0.006 | 0.003 | 0.004 |
| 10.25 | 0.000 | 0.002 | 0.002 | 0.002 | 0.001 | 0.002 |
| 10.75 | 0.000 | 0.001 | 0.001 | 0.001 | 0.001 | 0.001 |
| 11.25 | 0.000 | 0.000 | 0.001 | 0.001 | 0.001 | 0.001 |
| 11.75 | 0.000 | 0.000 | 0.001 | 0.001 | 0.001 | 0.001 |
| 12.25 | 0.000 | 0.001 | 0.001 | 0.001 | 0.002 | 0.002 |
| 12.75 | 0.000 | 0.001 | 0.002 | 0.003 | 0.004 | 0.006 |
| 13.25 | 0.000 | 0.001 | 0.003 | 0.007 | 0.011 | 0.014 |
| 13.75 | 0.000 | 0.003 | 0.007 | 0.020 | 0.026 | 0.037 |
| 14.25 | 0.002 | 0.007 | 0.019 | 0.039 | 0.066 | 0.080 |
| 14.75 | 0.007 | 0.021 | 0.052 | 0.052 | 0.119 | 0.129 |
| 15.25 | 0.030 | 0.089 | 0.145 | 0.076 | 0.106 | 0.108 |
| 15.75 | 0.181 | 0.208 | 0.232 | 0.131 | 0.079 | 0.089 |
| 16.25 | 0.232 | 0.200 | 0.162 | 0.140 | 0.059 | 0.068 |
| 16.75 | 0.142 | 0.065 | 0.039 | 0.058 | 0.025 | 0.026 |
| 17.25 | 0.018 | 0.009 | 0.006 | 0.012 | 0.007 | 0.008 |
| 17.75 | 0.000 | 0.002 | 0.002 | 0.004 | 0.004 | 0.004 |
| 18.25 | 0.001 | 0.002 | 0.002 | 0.006 | 0.008 | 0.005 |
| 18.75 | 0.001 | 0.003 | 0.003 | 0.032 | 0.049 | 0.025 |
| 19.25 | 0.010 | 0.048 | 0.042 | 0.168 | 0.207 | 0.141 |
| 19.75 | 0.203 | 0.291 | 0.230 | 0.328 | 0.341 | 0.276 |
| 20.25 | 0.364 | 0.258 | 0.200 | 0.183 | 0.164 | 0.143 |
| 20.75 | 0.060 | 0.034 | 0.031 | 0.034 | 0.031 | 0.027 |
| 21.25 | 0.002 | 0.007 | 0.008 | 0.013 | 0.012 | 0.011 |
| 21.75 | 0.001 | 0.006 | 0.007 | 0.007 | 0.006 | 0.006 |
| 22.25 | 0.000 | 0.001 | 0.002 | 0.002 | 0.002 | 0.002 |
| 22.75 | 0.000 | 0.000 | 0.000 | 0.001 | 0.001 | 0.001 |
| 24.25 | 0.000 | 0.000 | 0.000 | 0.001 | 0.001 | 0.001 |
| 24.75 | 0.000 | 0.001 | 0.001 | 0.001 | 0.001 | 0.001 |
| 25.25 | 0.000 | 0.001 | 0.001 | 0.001 | 0.001 | 0.001 |
| 27.75 | 0.000 | 0.000 | 0.000 | 0.000 | 0.000 | 0.001 |
| 28.25 | 0.000 | 0.000 | 0.000 | 0.000 | 0.000 | 0.001 |

The spectrum of Cl in 1/THz, smoothed by a Gaussian of σ = 0.30 THz, up to 28.2 THz and without the empty rows:

| THz | Harmonic | 300 K | 400 K | 525 K | 650 K | 750 K |
| --- | --- | --- | --- | --- | --- | --- |
| 0.25 | 0.015 | 0.026 | 0.038 | 0.100 | 0.151 | 0.173 |
| 0.75 | 0.074 | 0.095 | 0.110 | 0.162 | 0.196 | 0.206 |
| 1.25 | 0.134 | 0.156 | 0.162 | 0.174 | 0.168 | 0.167 |
| 1.75 | 0.166 | 0.180 | 0.177 | 0.152 | 0.130 | 0.126 |
| 2.25 | 0.165 | 0.164 | 0.155 | 0.121 | 0.101 | 0.099 |
| 2.75 | 0.114 | 0.126 | 0.117 | 0.102 | 0.087 | 0.084 |
| 3.25 | 0.093 | 0.097 | 0.096 | 0.088 | 0.077 | 0.073 |
| 3.75 | 0.088 | 0.075 | 0.075 | 0.069 | 0.062 | 0.059 |
| 4.25 | 0.070 | 0.063 | 0.063 | 0.056 | 0.051 | 0.051 |
| 4.75 | 0.083 | 0.079 | 0.078 | 0.064 | 0.061 | 0.062 |
| 5.25 | 0.097 | 0.097 | 0.097 | 0.080 | 0.078 | 0.078 |
| 5.75 | 0.082 | 0.080 | 0.080 | 0.070 | 0.064 | 0.064 |
| 6.25 | 0.087 | 0.073 | 0.070 | 0.056 | 0.048 | 0.045 |
| 6.75 | 0.075 | 0.067 | 0.060 | 0.050 | 0.047 | 0.046 |
| 7.25 | 0.097 | 0.078 | 0.072 | 0.076 | 0.074 | 0.078 |
| 7.75 | 0.109 | 0.090 | 0.091 | 0.097 | 0.093 | 0.101 |
| 8.25 | 0.067 | 0.066 | 0.067 | 0.058 | 0.056 | 0.059 |
| 8.75 | 0.059 | 0.059 | 0.057 | 0.043 | 0.038 | 0.037 |
| 9.25 | 0.052 | 0.044 | 0.044 | 0.035 | 0.033 | 0.031 |
| 9.75 | 0.025 | 0.036 | 0.036 | 0.032 | 0.033 | 0.032 |
| 10.25 | 0.045 | 0.042 | 0.038 | 0.037 | 0.035 | 0.034 |
| 10.75 | 0.022 | 0.022 | 0.021 | 0.025 | 0.023 | 0.024 |
| 11.25 | 0.013 | 0.010 | 0.011 | 0.013 | 0.012 | 0.014 |
| 11.75 | 0.014 | 0.012 | 0.012 | 0.010 | 0.008 | 0.009 |
| 12.25 | 0.013 | 0.009 | 0.008 | 0.008 | 0.008 | 0.008 |
| 12.75 | 0.003 | 0.004 | 0.005 | 0.008 | 0.011 | 0.010 |
| 13.25 | 0.005 | 0.007 | 0.010 | 0.015 | 0.022 | 0.017 |
| 13.75 | 0.011 | 0.026 | 0.030 | 0.035 | 0.046 | 0.036 |
| 14.25 | 0.019 | 0.028 | 0.031 | 0.030 | 0.039 | 0.032 |
| 14.75 | 0.017 | 0.014 | 0.015 | 0.014 | 0.018 | 0.016 |
| 15.25 | 0.015 | 0.011 | 0.013 | 0.011 | 0.012 | 0.011 |
| 15.75 | 0.010 | 0.013 | 0.014 | 0.012 | 0.009 | 0.010 |
| 16.25 | 0.013 | 0.011 | 0.010 | 0.011 | 0.008 | 0.008 |
| 16.75 | 0.009 | 0.004 | 0.003 | 0.006 | 0.006 | 0.005 |
| 17.25 | 0.001 | 0.002 | 0.001 | 0.003 | 0.003 | 0.003 |
| 17.75 | 0.000 | 0.001 | 0.001 | 0.001 | 0.001 | 0.001 |
| 18.25 | 0.001 | 0.001 | 0.001 | 0.001 | 0.001 | 0.001 |
| 18.75 | 0.001 | 0.000 | 0.001 | 0.002 | 0.003 | 0.002 |
| 19.25 | 0.000 | 0.002 | 0.002 | 0.006 | 0.007 | 0.005 |
| 19.75 | 0.006 | 0.009 | 0.007 | 0.011 | 0.011 | 0.008 |
| 20.25 | 0.011 | 0.008 | 0.006 | 0.007 | 0.006 | 0.005 |
| 20.75 | 0.003 | 0.002 | 0.002 | 0.002 | 0.002 | 0.001 |
| 21.25 | 0.002 | 0.001 | 0.001 | 0.001 | 0.001 | 0.001 |
| 21.75 | 0.002 | 0.001 | 0.001 | 0.001 | 0.000 | 0.000 |
| 23.75 | 0.001 | 0.001 | 0.001 | 0.000 | 0.000 | 0.000 |
| 24.25 | 0.001 | 0.001 | 0.001 | 0.000 | 0.000 | 0.000 |
| 24.75 | 0.002 | 0.000 | 0.000 | 0.000 | 0.000 | 0.000 |
| 25.25 | 0.001 | 0.000 | 0.000 | 0.000 | 0.000 | 0.000 |
| 26.75 | 0.000 | 0.000 | 0.000 | 0.001 | 0.001 | 0.001 |
| 27.25 | 0.000 | 0.001 | 0.001 | 0.001 | 0.002 | 0.001 |
| 27.75 | 0.000 | 0.001 | 0.001 | 0.003 | 0.003 | 0.002 |
| 28.25 | 0.000 | 0.000 | 0.001 | 0.003 | 0.003 | 0.003 |

The spectrum of Co in 1/THz, smoothed by a Gaussian of σ = 0.30 THz, up to 28.2 THz and without the empty rows:

| THz | Harmonic | 300 K | 400 K | 525 K | 650 K | 750 K |
| --- | --- | --- | --- | --- | --- | --- |
| 0.25 | 0.020 | 0.027 | 0.032 | 0.069 | 0.088 | 0.099 |
| 0.75 | 0.085 | 0.092 | 0.100 | 0.111 | 0.115 | 0.123 |
| 1.25 | 0.154 | 0.155 | 0.153 | 0.137 | 0.122 | 0.137 |
| 1.75 | 0.181 | 0.183 | 0.175 | 0.161 | 0.146 | 0.150 |
| 2.25 | 0.192 | 0.183 | 0.175 | 0.174 | 0.163 | 0.165 |
| 2.75 | 0.163 | 0.185 | 0.174 | 0.184 | 0.167 | 0.175 |
| 3.25 | 0.182 | 0.162 | 0.162 | 0.155 | 0.145 | 0.142 |
| 3.75 | 0.094 | 0.079 | 0.080 | 0.089 | 0.096 | 0.094 |
| 4.25 | 0.040 | 0.033 | 0.037 | 0.047 | 0.050 | 0.056 |
| 4.75 | 0.043 | 0.039 | 0.041 | 0.031 | 0.029 | 0.033 |
| 5.25 | 0.037 | 0.032 | 0.031 | 0.024 | 0.023 | 0.027 |
| 5.75 | 0.007 | 0.018 | 0.019 | 0.024 | 0.026 | 0.029 |
| 6.25 | 0.015 | 0.019 | 0.020 | 0.027 | 0.034 | 0.035 |
| 6.75 | 0.014 | 0.024 | 0.028 | 0.038 | 0.044 | 0.046 |
| 7.25 | 0.014 | 0.041 | 0.047 | 0.056 | 0.060 | 0.057 |
| 7.75 | 0.037 | 0.067 | 0.065 | 0.074 | 0.080 | 0.073 |
| 8.25 | 0.072 | 0.091 | 0.095 | 0.099 | 0.103 | 0.095 |
| 8.75 | 0.136 | 0.119 | 0.131 | 0.123 | 0.127 | 0.107 |
| 9.25 | 0.132 | 0.145 | 0.157 | 0.134 | 0.128 | 0.103 |
| 9.75 | 0.170 | 0.160 | 0.145 | 0.107 | 0.094 | 0.080 |
| 10.25 | 0.163 | 0.089 | 0.069 | 0.054 | 0.055 | 0.051 |
| 10.75 | 0.040 | 0.025 | 0.022 | 0.022 | 0.026 | 0.030 |
| 11.25 | 0.002 | 0.007 | 0.009 | 0.011 | 0.013 | 0.016 |
| 11.75 | 0.000 | 0.004 | 0.005 | 0.006 | 0.008 | 0.009 |
| 12.25 | 0.001 | 0.003 | 0.003 | 0.003 | 0.005 | 0.005 |
| 12.75 | 0.000 | 0.002 | 0.002 | 0.002 | 0.003 | 0.004 |
| 13.25 | 0.000 | 0.001 | 0.001 | 0.002 | 0.002 | 0.003 |
| 13.75 | 0.000 | 0.001 | 0.001 | 0.002 | 0.002 | 0.002 |
| 14.25 | 0.000 | 0.001 | 0.001 | 0.001 | 0.002 | 0.002 |
| 14.75 | 0.000 | 0.001 | 0.001 | 0.001 | 0.002 | 0.002 |
| 15.25 | 0.000 | 0.001 | 0.001 | 0.001 | 0.002 | 0.002 |
| 15.75 | 0.000 | 0.001 | 0.002 | 0.002 | 0.002 | 0.002 |
| 16.25 | 0.000 | 0.001 | 0.002 | 0.002 | 0.002 | 0.002 |
| 16.75 | 0.000 | 0.001 | 0.002 | 0.002 | 0.002 | 0.002 |
| 17.25 | 0.000 | 0.001 | 0.002 | 0.002 | 0.002 | 0.002 |
| 17.75 | 0.000 | 0.001 | 0.001 | 0.001 | 0.001 | 0.001 |
| 18.25 | 0.001 | 0.001 | 0.001 | 0.001 | 0.001 | 0.001 |
| 18.75 | 0.000 | 0.001 | 0.001 | 0.001 | 0.001 | 0.001 |
| 19.25 | 0.000 | 0.001 | 0.001 | 0.001 | 0.001 | 0.001 |
| 19.75 | 0.000 | 0.000 | 0.000 | 0.000 | 0.001 | 0.000 |

The spectrum of Cu in 1/THz, smoothed by a Gaussian of σ = 0.30 THz, up to 28.2 THz and without the empty rows:

| THz | Harmonic | 300 K | 400 K | 525 K | 650 K | 750 K |
| --- | --- | --- | --- | --- | --- | --- |
| 0.25 | 0.063 | 0.093 | 0.107 | 0.173 | 0.203 | 0.222 |
| 0.75 | 0.280 | 0.296 | 0.306 | 0.310 | 0.309 | 0.309 |
| 1.25 | 0.412 | 0.428 | 0.428 | 0.361 | 0.334 | 0.325 |
| 1.75 | 0.365 | 0.347 | 0.331 | 0.296 | 0.287 | 0.276 |
| 2.25 | 0.225 | 0.197 | 0.191 | 0.190 | 0.194 | 0.193 |
| 2.75 | 0.082 | 0.100 | 0.106 | 0.115 | 0.114 | 0.116 |
| 3.25 | 0.053 | 0.067 | 0.072 | 0.072 | 0.066 | 0.064 |
| 3.75 | 0.071 | 0.049 | 0.049 | 0.044 | 0.039 | 0.037 |
| 4.25 | 0.058 | 0.039 | 0.038 | 0.032 | 0.028 | 0.026 |
| 4.75 | 0.056 | 0.042 | 0.036 | 0.028 | 0.023 | 0.021 |
| 5.25 | 0.043 | 0.036 | 0.030 | 0.022 | 0.020 | 0.017 |
| 5.75 | 0.034 | 0.029 | 0.026 | 0.020 | 0.019 | 0.016 |
| 6.25 | 0.036 | 0.030 | 0.027 | 0.020 | 0.019 | 0.016 |
| 6.75 | 0.039 | 0.032 | 0.028 | 0.022 | 0.021 | 0.017 |
| 7.25 | 0.047 | 0.031 | 0.028 | 0.023 | 0.021 | 0.019 |
| 7.75 | 0.050 | 0.027 | 0.025 | 0.022 | 0.022 | 0.022 |
| 8.25 | 0.028 | 0.024 | 0.023 | 0.023 | 0.024 | 0.023 |
| 8.75 | 0.009 | 0.022 | 0.022 | 0.023 | 0.025 | 0.025 |
| 9.25 | 0.006 | 0.018 | 0.021 | 0.024 | 0.027 | 0.026 |
| 9.75 | 0.001 | 0.015 | 0.019 | 0.025 | 0.028 | 0.028 |
| 10.25 | 0.000 | 0.014 | 0.017 | 0.026 | 0.030 | 0.031 |
| 10.75 | 0.006 | 0.015 | 0.015 | 0.027 | 0.029 | 0.031 |
| 11.25 | 0.024 | 0.015 | 0.014 | 0.023 | 0.022 | 0.025 |
| 11.75 | 0.006 | 0.011 | 0.011 | 0.014 | 0.013 | 0.015 |
| 12.25 | 0.000 | 0.005 | 0.005 | 0.006 | 0.006 | 0.007 |
| 12.75 | 0.000 | 0.002 | 0.002 | 0.003 | 0.003 | 0.004 |
| 13.25 | 0.000 | 0.001 | 0.001 | 0.002 | 0.002 | 0.003 |
| 13.75 | 0.000 | 0.001 | 0.001 | 0.001 | 0.002 | 0.002 |
| 14.25 | 0.000 | 0.001 | 0.001 | 0.001 | 0.001 | 0.001 |
| 14.75 | 0.000 | 0.001 | 0.001 | 0.001 | 0.001 | 0.001 |
| 15.25 | 0.000 | 0.001 | 0.001 | 0.001 | 0.001 | 0.001 |
| 15.75 | 0.000 | 0.001 | 0.001 | 0.001 | 0.001 | 0.001 |
| 16.25 | 0.001 | 0.001 | 0.001 | 0.001 | 0.001 | 0.001 |
| 16.75 | 0.000 | 0.000 | 0.000 | 0.001 | 0.001 | 0.001 |
| 17.25 | 0.000 | 0.000 | 0.000 | 0.000 | 0.001 | 0.001 |
| 17.75 | 0.000 | 0.000 | 0.000 | 0.000 | 0.001 | 0.001 |
| 18.25 | 0.000 | 0.000 | 0.000 | 0.000 | 0.001 | 0.001 |
| 18.75 | 0.000 | 0.000 | 0.000 | 0.000 | 0.000 | 0.001 |

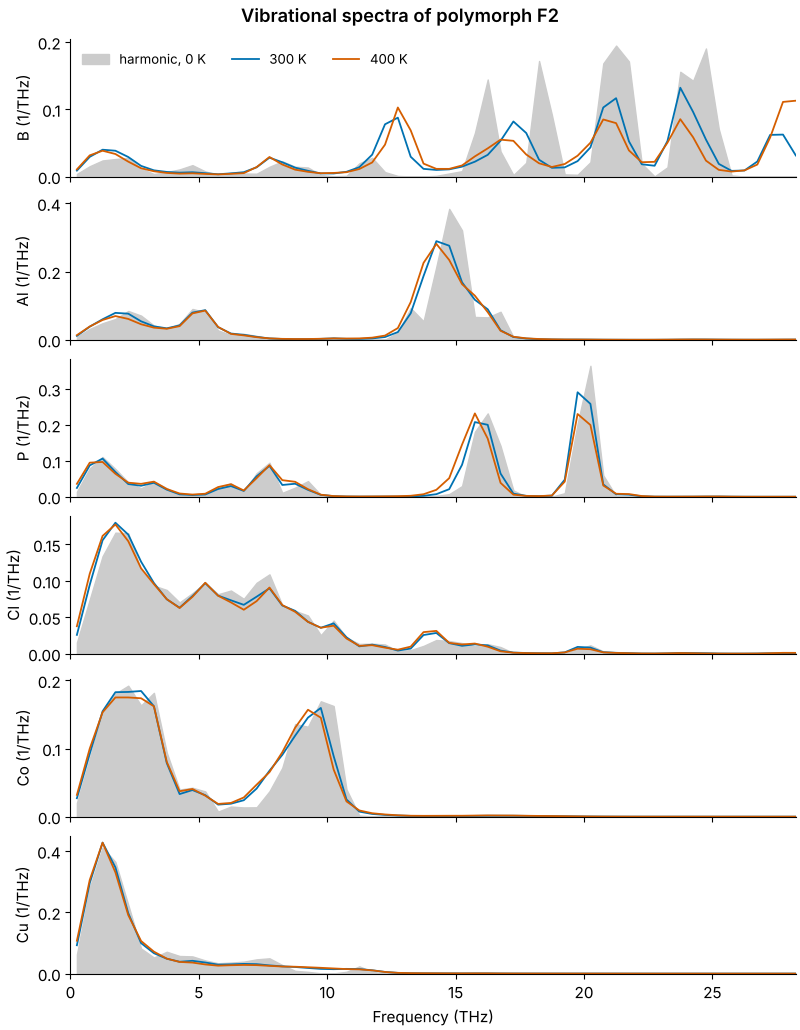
Each element's vibrational spectrum in polymorph F2, from its velocities at 300 and 400 K, over the harmonic spectrum of the same box at 0 K (grey). Each curve has an area of 1.

Each element's mean frequency is the first moment of its spectrum before smoothing, from 0.2 THz to a quarter above the highest harmonic mode. Broad tails count in it, so it can rise while the peaks fall. The table has it in THz, with the error from the scatter between parts of the run, and its change from the harmonic one.

| Element | Harmonic | 300 K | 400 K | 525 K | 650 K | 750 K |
| --- | --- | --- | --- | --- | --- | --- |
| B | 18.78 | 18.49 ± 0.22 (−1.5%) | 19.30 ± 0.16 (+2.8%) | 21.16 ± 0.35 (+12.7%) | 21.21 ± 0.49 (+13.0%) | 20.17 ± 0.52 (+7.4%) |
| Al | 11.02 | 10.84 ± 0.11 (−1.7%) | 11.06 ± 0.06 (+0.3%) | 11.05 ± 0.13 (+0.2%) | 11.04 ± 0.08 (+0.2%) | 10.92 ± 0.20 (−0.9%) |
| P | 13.02 | 12.94 ± 0.10 (−0.6%) | 12.33 ± 0.04 (−5.3%) | 13.53 ± 0.24 (+4.0%) | 13.52 ± 0.15 (+3.9%) | 12.57 ± 0.13 (−3.5%) |
| Cl | 5.65 | 5.49 ± 0.02 (−2.8%) | 5.45 ± 0.05 (−3.5%) | 5.47 ± 0.01 (−3.1%) | 5.46 ± 0.03 (−3.4%) | 5.23 ± 0.07 (−7.4%) |
| Co | 5.21 | 5.16 ± 0.02 (−0.9%) | 5.17 ± 0.12 (−0.7%) | 4.98 ± 0.05 (−4.5%) | 5.07 ± 0.04 (−2.8%) | 4.86 ± 0.09 (−6.7%) |
| Cu | 2.75 | 2.79 ± 0.04 (+1.5%) | 2.77 ± 0.04 (+0.4%) | 2.89 ± 0.05 (+4.8%) | 2.92 ± 0.05 (+6.1%) | 2.94 ± 0.03 (+6.8%) |

In the heating the potential warned, for 5% of the configurations, that its answers are less reliable.

In the runs beside the melt the potential warned, for 8% of the configurations, that its answers are less reliable.

In the runs at fixed temperatures the potential warned, for 5% of the configurations, that its answers are less reliable.

Further known sources of error: the dynamics' short sampling or drift.

## Field gradients and hyperfine fields at the nuclei of Al3Co2Cu9B2P2Cl36, polymorph F2

A nucleus with a spin above 1/2 isn't spherical, so its energy depends on its direction in the gradient of the electric field at its site. That gradient is a traceless tensor, zero at a cubic site, and comes mostly from the atom's own p and d electrons close to the nucleus. It is therefore a sensitive mark of how a site is bonded. Its principal values are ordered so that |Vxx| ≤ |Vyy| ≤ |Vzz|, and it is described by Vzz and the asymmetry η = |Vxx − Vyy|/|Vzz|. The sign of Vzz means little where η is near 1.

VASP finds the tensor from the all-electron density that the PAW method rebuilds inside each atom. The structures are held as they were relaxed in r²SCAN+rVV10, and the dispersion term, which hardly touches the density, is left out here. Each run is made in r²SCAN+U and again in LAK, a meta-GGA of another design, and the difference is the error bar. Each functional has its own zero of total energy, so the two energies can't be compared. The bar shows how far a value hangs on the functional, and leaves out the error of the structure, vibrations and spin–orbit coupling. Like atoms' values are averaged. A gradient under 0.005×10²¹ V/m² is within the numerical noise, and gets no η or coupling.

The coupling C_Q = eQVzz/h sets the levels of H = h C_Q [3Iz² − I(I + 1) + η(Ix² − Iy²)]/(4I(2I − 1)), whose transitions in no magnetic field are the lines of quadrupole resonance. Nuclear constants, which are inputs: ¹¹B, spin 3/2, Q = 40.59 mb; ²⁷Al, spin 5/2, Q = 146.6 mb; ³⁵Cl, spin 3/2, Q = -81.7 mb; ⁵⁹Co, spin 7/2, Q = 420 mb; ⁶³Cu, spin 3/2, Q = -220 mb. The usual NMR nuclei of P have no quadrupole moment, so their gradients split no NMR line.

In a magnet, the spin density at and around a nucleus gives it a field. The contact part has a share from the valence electrons and one from the core, which their exchange polarises. VASP estimates the core's share afterwards, and in PBE whatever the valence's functional. The field at an ion with a large moment also hangs strongly on how exchange is treated, so it is far less sure than the change between two meta-GGAs says. The core here is only what the PAW file freezes, so a semicore s shell that the file treats as valence counts in the valence share. The two shares have opposite signs at an ion with a large moment. The dipolar part, from the spin density round the nucleus, is a traceless tensor, of which the principal value of largest size is given. The orbital part is left out.

Ordering of polymorph F2: F2-1, P1, 54 atoms, standing for orderings with 100% of the polymorph's weight at 300 K.

Spins in F2-1 are collinear and opposed, the lowest order found in this cell; in CoCl2 are parallel (ferromagnetic), as relaxed, which need not be the lowest order. The atoms of F2-1 stay where they were relaxed with parallel spins, and ± leaves out relaxing them again. U − J is 2.7 eV on Co (set by HSE06's moment), in r²SCAN and LAK alike. The orbitals' filling isn't controlled, so a shell that can be filled in several ways need not be in the lowest, or in the same one in every run.

For reference, CuCl, AlCuCl4, AlPCl8, BPCl6, CoCl2 and BCl3 are relaxed in the same way and put through the same calculation. They made up the lowest mixture of competing phases at 0 K in the learned potential of the structure search. DFT may favour another mixture, so a sample that split could hold other phases, with other spectra.

### Al3Co2Cu9B2P2Cl36, polymorph F2, ordering F2-1

Within 0.02 Å its space group is P1, and its cell of 54 atoms has these vectors in Å, which fix x, y and z: a₁ = (11.3758, -0.0035, -0.0093); a₂ = (4.3992, 10.6871, -0.0012); a₃ = (4.6129, 3.4336, 10.3183). Each atom's number in VASP's tables for this cell (a supercell has its own), its site and its fractional coordinates are:

```
  1 B1    0.49164 0.48716 0.50697
  2 B2    0.07645 0.73073 0.37606
  3 Al1   0.28752 0.59546 0.94194
  4 Al2   0.39505 0.04317 0.70777
  5 Al3   0.83769 0.83977 0.81387
  6 P1    0.18645 0.18155 0.09071
  7 P2    0.62043 0.93225 0.26936
  8 Cl1   0.97072 0.44686 0.20619
  9 Cl2   0.17784 0.10543 0.28251
 10 Cl3   0.38625 0.14818 0.00970
 11 Cl4   0.13590 0.04497 0.06752
 12 Cl5   0.15803 0.77719 0.97358
 13 Cl6   0.31555 0.45212 0.12480
 14 Cl7   0.47513 0.62085 0.80401
 15 Cl8   0.20142 0.52327 0.85890
 16 Cl9   0.26494 0.22465 0.74397
 17 Cl10  0.43138 0.90608 0.88854
 18 Cl11  0.57861 0.07582 0.56429
 19 Cl12  0.31464 0.96056 0.63022
 20 Cl13  0.39049 0.64287 0.53074
 21 Cl14  0.52708 0.36493 0.66357
 22 Cl15  0.65681 0.51829 0.38396
 23 Cl16  0.42571 0.41739 0.43661
 24 Cl17  0.49603 0.09801 0.29126
 25 Cl18  0.65336 0.81382 0.43507
 26 Cl19  0.78504 0.96567 0.14303
 27 Cl20  0.54364 0.85139 0.20962
 28 Cl21  0.58470 0.57534 0.09071
 29 Cl22  0.77209 0.23685 0.24199
 30 Cl23  0.92954 0.41675 0.91336
 31 Cl24  0.64535 0.29126 0.98116
 32 Cl25  0.70004 0.02589 0.83402
 33 Cl26  0.85086 0.71990 0.00203
 34 Cl27  0.76320 0.75276 0.73126
 35 Cl28  0.02810 0.86170 0.68312
 36 Cl29  0.81451 0.48981 0.58865
 37 Cl30  0.97295 0.12211 0.82714
 38 Cl31  0.16157 0.28715 0.46403
 39 Cl32  0.88172 0.18861 0.51873
 40 Cl33  0.96768 0.88311 0.40168
 41 Cl34  0.09121 0.60280 0.56098
 42 Cl35  0.24277 0.73076 0.28020
 43 Cl36  0.99733 0.65942 0.31867
 44 Co1   0.72671 0.39149 0.05378
 45 Co2   0.81721 0.33504 0.34504
 46 Cu1   0.10863 0.93890 0.78338
 47 Cu2   0.07809 0.38225 0.02345
 48 Cu3   0.67530 0.17277 0.63124
 49 Cu4   0.19790 0.39405 0.56498
 50 Cu5   0.57832 0.69349 0.88906
 51 Cu6   0.74801 0.37003 0.78361
 52 Cu7   0.94185 0.47745 0.70268
 53 Cu8   0.97026 0.27610 0.63760
 54 Cu9   0.11941 0.45951 0.29031
```

| Site | Atoms in the cell | Neighbours (within 1.2 times either atom's nearest, as they are or scaled by covalent radii, with no atom but hydrogen between; a cation among anions lists only those) |
| --- | --- | --- |
| B1 | 1 | 4 Cl at 1.80–1.93 Å |
| B2 | 1 | 4 Cl at 1.79–2.09 Å |
| Al1 | 1 | 4 Cl at 2.14–2.16 Å |
| Al2 | 1 | 4 Cl at 2.15–2.16 Å |
| Al3 | 1 | 4 Cl at 2.10–2.19 Å |
| P1 | 1 | 3 Cl at 2.02–2.04 Å |
| P2 | 1 | 4 Cl at 1.94–1.95 Å |
| Cl1 | 1 | 1 Co at 2.26 Å; 2 Cu at 2.30–2.34 Å |
| Cl2 | 1 | 1 P at 2.04 Å |
| Cl3 | 1 | 1 P at 2.04 Å |
| Cl4 | 1 | 1 P at 2.02 Å |
| Cl5 | 1 | 1 Al at 2.14 Å; 1 Cu at 2.35 Å |
| Cl6 | 1 | 1 Al at 2.16 Å; 1 Cu at 2.32 Å |
| Cl7 | 1 | 1 Al at 2.16 Å; 1 Cu at 2.34 Å |
| Cl8 | 1 | 1 Al at 2.16 Å; 1 Cu at 2.32 Å |
| Cl9 | 1 | 1 Al at 2.16 Å; 1 Cu at 2.36 Å |
| Cl10 | 1 | 1 Al at 2.15 Å; 1 Cu at 2.39 Å |
| Cl11 | 1 | 1 Al at 2.16 Å; 1 Cu at 2.33 Å |
| Cl12 | 1 | 1 Al at 2.15 Å; 1 Cu at 2.36 Å |
| Cl13 | 1 | 1 B at 1.80 Å |
| Cl14 | 1 | 1 B at 1.88 Å; 1 Cu at 2.30 Å |
| Cl15 | 1 | 1 B at 1.93 Å; 1 Co at 2.29 Å |
| Cl16 | 1 | 1 B at 1.85 Å; 1 Cu at 2.49 Å |
| Cl17 | 1 | 1 P at 1.95 Å |
| Cl18 | 1 | 1 P at 1.95 Å |
| Cl19 | 1 | 1 P at 1.94 Å |
| Cl20 | 1 | 1 P at 1.95 Å |
| Cl21 | 1 | 1 Cu at 2.21 Å; 1 Co at 2.22 Å |
| Cl22 | 1 | 2 Co at 2.26–2.30 Å |
| Cl23 | 1 | 2 Cu at 2.25–2.34 Å; 1 Co at 2.30 Å |
| Cl24 | 1 | 1 Cu at 2.13 Å; 1 Co at 2.28 Å |
| Cl25 | 1 | 1 Al at 2.17 Å; 1 Cu at 2.34 Å |
| Cl26 | 1 | 1 Al at 2.10 Å |
| Cl27 | 1 | 1 Al at 2.19 Å; 1 Cu at 2.31 Å |
| Cl28 | 1 | 1 Al at 2.15 Å; 1 Cu at 2.32 Å |
| Cl29 | 1 | 3 Cu at 2.14–2.42 Å |
| Cl30 | 1 | 2 Cu at 2.21–2.22 Å |
| Cl31 | 1 | 3 Cu at 2.24–2.34 Å |
| Cl32 | 1 | 1 Co at 2.22 Å; 1 Cu at 2.24 Å; 1 Cu at 2.66 Å |
| Cl33 | 1 | 1 B at 1.79 Å |
| Cl34 | 1 | 1 B at 2.09 Å; 2 Cu at 2.24–2.33 Å |
| Cl35 | 1 | 1 B at 1.79 Å |
| Cl36 | 1 | 1 B at 1.86 Å; 1 Cu at 2.29 Å |
| Co1 | 1 | 4 Cl at 2.22–2.30 Å |
| Co2 | 1 | 4 Cl at 2.22–2.29 Å |
| Cu1 | 1 | 4 Cl at 2.22–2.36 Å |
| Cu2 | 1 | 3 Cl at 2.30–2.34 Å |
| Cu3 | 1 | 4 Cl at 2.24–2.34 Å |
| Cu4 | 1 | 4 Cl at 2.24–2.49 Å |
| Cu5 | 1 | 4 Cl at 2.21–2.39 Å |
| Cu6 | 1 | 2 Cl at 2.13 Å |
| Cu7 | 1 | 3 Cl at 2.25–2.33 Å |
| Cu8 | 1 | 4 Cl at 2.21–2.66 Å |
| Cu9 | 1 | 4 Cl at 2.24–2.34 Å |

The main run is in r²SCAN+U, on a 3×3×3 mesh of k-points. Its settings, its last cycles and its gradients are:

```
ENCUT = 600
LASPH = True
EDIFF = 1.08e-05
ISMEAR = 0
SIGMA = 0.03
ISPIN = 2
LDAU = True
LDAUL = -1 -1 -1 -1 2 -1
LDAUU = 0.0 0.0 0.0 0.0 2.7 0.0
METAGGA = R2SCAN
LEFG = True

       N       E                     dE             d eps       ncg     rms          rms(c)
DAV:  29    -0.448409528055E+03   -0.18488E-04   -0.52435E-05 14310   0.106E-01    0.795E-03
DAV:  30    -0.448409550816E+03   -0.22761E-04   -0.13511E-04 16575   0.720E-02    0.666E-03
DAV:  31    -0.448409559921E+03   -0.91047E-05   -0.30732E-05 12060   0.438E-02
   1 F= -.44840956E+03 E0= -.44840956E+03  d E =-.308511E-17  mag=     0.0000

Electric field gradients (V/A^2)
---------------------------------------------------------------------
 ion       V_xx      V_yy      V_zz      V_xy      V_xz      V_yz
---------------------------------------------------------------------
   1       2.970    -6.727     3.758    -0.080    -3.402    -1.605
   2      -4.802    -4.526     9.328     1.915     6.417    -6.528
   3       2.854    -2.663    -0.192     2.009     0.948    -1.342
   4       3.311    -0.966    -2.345    -0.671    -2.029    -1.051
   5       6.010     6.721   -12.731     4.122     0.303     2.583
   6      38.717   -80.691    41.974    43.004   -18.024    49.703
   7      -1.373     2.370    -0.997    -0.367     1.402     0.107
   8      31.920   -63.924    32.005    48.893   -29.313    36.134
   9    -109.799  -141.428   251.226    -8.062    87.337   -24.747
  10     175.067  -109.361   -65.706   -91.613  -143.369    50.231
  11      53.294    79.105  -132.398   204.498    22.630    44.697
  12     -78.549    96.654   -18.105   -59.787    16.371    -5.239
  13     -44.648   -51.372    96.020   -37.863    -3.476   -49.561
  14      72.474   -74.122     1.648    18.636   -65.434    30.104
  15      41.242   -38.365    -2.877    95.750    13.601     2.359
  16     -78.769   107.023   -28.254   -63.370    23.713    -0.067
  17     -68.561    14.066    54.494   -47.644    50.835   -63.720
  18      62.800   -64.650     1.850    35.127   -67.560    31.585
  19      59.605   -37.381   -22.224    68.776     3.443    50.383
  20    -105.058   214.182  -109.124   -61.266   -17.213    43.193
  21    -104.385     0.978   103.407   -72.793    83.156   -92.364
  22      32.045   -21.228   -10.817   -41.844  -153.961    17.277
  23     105.181   -44.570   -60.611   128.064    63.208    84.005
  24    -113.106   263.625  -150.519  -135.320   -17.742    52.507
  25    -111.681   -93.800   205.481   -54.711   131.220  -148.943
  26     101.113  -158.369    57.256   -13.262  -235.525    12.811
  27     126.478   -15.601  -110.877   200.929   114.414    81.595
  28     -81.377    51.096    30.281   -52.129    23.394    -5.182
  29     -25.129    -5.630    30.759    37.550    71.322    -9.948
  30      48.299  -124.515    76.216   -13.152    12.447    16.155
  31     -10.084   -53.397    63.481    72.114    -5.292    16.253
  32     -78.050    85.092    -7.042   -61.950    15.838    -4.245
  33     -50.629   -42.908    93.537   -10.619    39.332   -42.658
  34      49.350   -26.399   -22.951    78.924    -1.540    36.660
  35      77.643   -70.585    -7.058    18.953   -56.349    37.644
  36     -15.984   -24.449    40.434   -26.034    49.854   -51.275
  37     -97.282    58.974    38.308   -48.391     9.351   -47.316
  38     -26.080   -19.060    45.140    18.144    -2.020     5.202
  39      41.225   -70.211    28.987   -11.506    12.292   -32.345
  40     -97.740   196.623   -98.884   -88.987    -3.872    37.384
  41    -100.740    12.158    88.582    -9.506    13.344  -100.311
  42     103.255  -109.475     6.220   -47.973  -156.131    30.153
  43      66.380    35.267  -101.647   100.051    93.535    59.712
  44       2.212     4.303    -6.515    -0.600    -5.472     3.293
  45       0.687    -1.534     0.847    -1.758    10.921     0.537
  46       7.768   -29.087    21.319     8.989    -6.688    -5.861
  47      21.415   -17.381    -4.034    12.375    -2.906    11.225
  48     -22.620    -6.717    29.337    -0.581    16.210    -1.615
  49       4.921   -33.676    28.755   -12.503   -37.219     1.714
  50      -8.297    32.524   -24.227    -7.461    -6.634    26.560
  51      32.281    33.354   -65.635    17.161    33.029    22.632
  52     -14.540    46.678   -32.139   -30.852    -8.784     8.336
  53      21.883    17.864   -39.747    28.953    20.584    22.184
  54      23.950   -12.500   -11.450    12.377     0.352    11.121
```

For an error bar it is repeated in LAK+U, on a 3×3×3 mesh of k-points. Its settings, its last cycles and its gradients are:

```
ENCUT = 600
LASPH = True
EDIFF = 1.08e-05
ISMEAR = 0
SIGMA = 0.03
ISPIN = 2
LDAU = True
LDAUL = -1 -1 -1 -1 2 -1
LDAUU = 0.0 0.0 0.0 0.0 2.7 0.0
METAGGA = LAK
LEFG = True

       N       E                     dE             d eps       ncg     rms          rms(c)
DAV:  21     0.490775012577E+02    0.97937E-04   -0.38414E-04 28950   0.194E-01    0.366E-02
DAV:  22     0.490775279956E+02    0.26738E-04   -0.21840E-04 26055   0.990E-02    0.272E-02
DAV:  23     0.490775212857E+02   -0.67098E-05   -0.13238E-05 13020   0.256E-02
   1 F= 0.49077521E+02 E0= 0.49077521E+02  d E =-.514253E-15  mag=     0.0000

Electric field gradients (V/A^2)
---------------------------------------------------------------------
 ion       V_xx      V_yy      V_zz      V_xy      V_xz      V_yz
---------------------------------------------------------------------
   1       2.944    -6.652     3.708    -0.047    -3.361    -1.587
   2      -4.770    -4.541     9.311     1.819     6.339    -6.483
   3       2.874    -2.667    -0.207     2.044     0.984    -1.305
   4       3.243    -0.877    -2.365    -0.710    -2.062    -1.016
   5       5.975     6.753   -12.728     4.139     0.374     2.634
   6      40.567   -84.008    43.442    45.000   -18.767    51.589
   7      -1.398     2.433    -1.035    -0.367     1.440     0.121
   8      29.019   -59.566    30.547    45.656   -28.475    32.148
   9    -109.809  -141.752   251.561    -7.898    87.265   -24.429
  10     174.984  -109.261   -65.722   -91.617  -143.945    49.473
  11      53.910    79.360  -133.270   204.444    23.165    44.465
  12     -74.662    96.647   -21.985   -57.719    13.989    -1.794
  13     -45.656   -47.722    93.378   -35.063     1.099   -50.442
  14      68.631   -72.168     3.537    15.608   -67.318    27.572
  15      41.114   -35.548    -5.566    91.686    17.111     5.467
  16     -75.809   107.053   -31.245   -60.556    20.445     3.317
  17     -65.423     8.272    57.151   -44.271    50.482   -63.736
  18      59.388   -63.339     3.951    30.044   -68.801    29.320
  19      56.682   -33.394   -23.288    68.476     8.222    49.019
  20    -104.594   213.255  -108.661   -60.214   -16.708    43.032
  21    -101.883    -4.715   106.599   -69.950    83.092   -94.240
  22      33.446   -25.476    -7.970   -39.380  -153.359    16.335
  23     101.281   -41.132   -60.149   128.513    67.262    83.193
  24    -112.572   263.149  -150.577  -134.999   -17.832    52.408
  25    -111.300   -93.815   205.116   -54.438   130.890  -148.599
  26     101.033  -158.123    57.090   -13.070  -234.886    12.958
  27     126.396   -15.748  -110.648   200.420   114.007    81.668
  28     -74.718    49.158    25.560   -48.711    20.769    -4.452
  29     -23.041    -4.985    28.026    34.272    66.250    -8.625
  30      43.240  -114.019    70.779   -12.202     8.667    15.025
  31      -8.837   -50.028    58.865    67.999    -4.064    16.085
  32     -74.482    85.973   -11.491   -60.414    13.508    -1.287
  33     -49.533   -42.929    92.462   -10.063    38.500   -40.925
  34      47.948   -24.912   -23.037    78.152     3.829    35.679
  35      74.396   -68.618    -5.778    14.924   -59.065    34.372
  36     -15.902   -22.523    38.425   -25.586    47.915   -49.060
  37     -89.696    52.977    36.720   -43.692     8.945   -44.327
  38     -23.845   -17.710    41.555    16.408    -2.725     5.727
  39      36.712   -64.027    27.316   -11.900    12.146   -30.882
  40     -95.886   194.824   -98.938   -88.472    -4.675    37.473
  41     -98.987     7.328    91.659   -10.019    17.218   -98.700
  42     102.939  -107.978     5.039   -47.060  -155.262    30.992
  43      69.520    28.855   -98.375   101.828    93.525    58.470
  44       2.472     4.185    -6.657    -0.214    -5.288     3.681
  45       0.700    -2.277     1.576    -1.415    10.880     0.552
  46       9.466   -31.723    22.258    10.034    -7.069    -7.834
  47      24.811   -22.191    -2.620    15.410    -4.166    14.123
  48     -24.546    -5.647    30.193     0.515    18.008    -2.191
  49       7.604   -38.852    31.248   -13.566   -39.512     1.290
  50      -6.933    34.922   -27.988    -7.590    -7.202    27.826
  51      37.082    38.864   -75.946    16.885    37.397    26.162
  52     -16.610    53.463   -36.853   -33.588   -12.008     9.133
  53      25.593    18.818   -44.411    31.772    21.313    25.850
  54      25.511   -13.369   -12.142    14.328    -0.478    12.814
```

VASP's hyperfine couplings need a net moment, so for those the cell is run in r²SCAN with its spins parallel, as a strong field would leave them.

```
       N       E                     dE             d eps       ncg     rms          rms(c)
DAV:  29    -0.448397543336E+03   -0.32504E-04   -0.74615E-05 16365   0.953E-02    0.108E-02
DAV:  30    -0.448397561440E+03   -0.18104E-04   -0.34353E-05 14985   0.116E-01    0.848E-03
DAV:  31    -0.448397570015E+03   -0.85750E-05   -0.31290E-05 13875   0.128E-01
   1 F= -.44839757E+03 E0= -.44839757E+03  d E =-.434789E-32  mag=     6.0001
```

In r²SCAN, every nucleus was given a gyromagnetic ratio of 1 MHz/T, so a coupling in MHz, times half of the cell's moment of 6.000 μB, is a field in tesla.

```
Fermi contact (isotropic) hyperfine coupling parameter (MHz)
 -------------------------------------------------------------
  ion      A_pw      A_1PS     A_1AE     A_1c      A_tot
 -------------------------------------------------------------
   1      -0.001    -0.001    -0.024     0.000    -0.024
   2       0.000     0.000     0.003    -0.000     0.003
   3      -0.000    -0.000     0.003     0.000     0.003
   4       0.000     0.000     0.001     0.000     0.001
   5      -0.000    -0.000     0.002     0.000     0.002
   6      -0.000    -0.000     0.020     0.000     0.020
   7      -0.000    -0.000     0.021     0.000     0.021
   8      -0.041    -0.039     1.260    -0.054     1.257
   9      -0.000    -0.000     0.001    -0.000     0.001
  10      -0.000    -0.000     0.022     0.000     0.022
  11      -0.000    -0.000    -0.002    -0.000    -0.002
  12      -0.000    -0.000     0.002    -0.000     0.002
  13      -0.001    -0.001     0.040    -0.002     0.040
  14      -0.000    -0.000    -0.001    -0.000    -0.001
  15      -0.001    -0.001     0.079    -0.001     0.078
  16      -0.000    -0.000     0.019    -0.000     0.019
  17      -0.001    -0.001     0.098    -0.001     0.098
  18      -0.000    -0.000     0.002    -0.001     0.002
  19      -0.000     0.000    -0.001    -0.000    -0.001
  20      -0.003    -0.003     0.068    -0.004     0.068
  21      -0.001    -0.001     0.012    -0.002     0.012
  22      -0.034    -0.032     1.196    -0.042     1.193
  23      -0.000    -0.000    -0.006    -0.000    -0.006
  24      -0.000    -0.000     0.003    -0.000     0.003
  25      -0.000    -0.000     0.005    -0.000     0.005
  26      -0.000    -0.000     0.012    -0.000     0.012
  27      -0.000    -0.000     0.040     0.000     0.040
  28      -0.049    -0.045     0.924    -0.069     0.920
  29      -0.068    -0.063     2.111    -0.087     2.106
  30      -0.034    -0.032     1.390    -0.040     1.387
  31      -0.039    -0.036     0.976    -0.053     0.973
  32      -0.002    -0.002     0.106    -0.002     0.106
  33      -0.000    -0.000     0.017    -0.000     0.017
  34      -0.000    -0.000     0.010    -0.000     0.010
  35      -0.001    -0.000     0.021    -0.001     0.021
  36       0.000     0.000    -0.021    -0.000    -0.021
  37      -0.001    -0.001     0.028    -0.002     0.028
  38      -0.001    -0.001     0.014    -0.002     0.014
  39      -0.049    -0.045     0.924    -0.070     0.920
  40      -0.000    -0.000     0.016    -0.000     0.016
  41      -0.001    -0.001     0.043    -0.001     0.043
  42      -0.000    -0.000     0.021    -0.000     0.021
  43      -0.000    -0.000     0.029    -0.000     0.029
  44      15.440    15.444    16.604   -23.963    16.600
  45      15.366    15.370    16.448   -23.851    16.444
  46       0.004     0.004    -0.003    -0.002    -0.003
  47       0.062     0.062     0.078    -0.027     0.078
  48       0.262     0.262    -0.153    -0.122    -0.153
  49       0.011     0.011    -0.008    -0.005    -0.008
  50       0.211     0.210    -0.020    -0.097    -0.020
  51       0.069     0.069     0.206    -0.029     0.206
  52       0.056     0.056     0.132    -0.024     0.132
  53       0.055     0.055    -0.088    -0.026    -0.088
  54       0.120     0.120     0.059    -0.057     0.059

Dipolar hyperfine coupling parameters (MHz)
 ---------------------------------------------------------------------
  ion      A_xx      A_yy      A_zz      A_xy      A_xz      A_yz
 ---------------------------------------------------------------------
   1      -0.000    -0.003     0.003    -0.021    -0.018     0.021
   2      -0.001     0.007    -0.006    -0.001    -0.001    -0.001
   3       0.014    -0.008    -0.006    -0.004    -0.000    -0.001
   4       0.000    -0.003     0.002    -0.001    -0.004    -0.003
   5      -0.011     0.007     0.004     0.007    -0.002    -0.014
   6       0.010    -0.002    -0.008    -0.017    -0.009     0.011
   7      -0.005     0.015    -0.010     0.011    -0.001    -0.006
   8       0.121    -0.165     0.045     0.193    -0.258    -0.238
   9       0.017     0.002    -0.018    -0.027    -0.004     0.001
  10       0.006    -0.001    -0.006    -0.000    -0.004     0.004
  11      -0.001     0.010    -0.009    -0.013    -0.003     0.006
  12       0.003     0.003    -0.006    -0.001    -0.002    -0.003
  13       0.049    -0.029    -0.020    -0.012    -0.024     0.005
  14       0.006    -0.007     0.001    -0.002     0.011    -0.002
  15       0.012    -0.024     0.012     0.004    -0.024    -0.002
  16       0.004    -0.006     0.002    -0.008    -0.008     0.005
  17      -0.012     0.028    -0.015    -0.016     0.000    -0.006
  18      -0.001    -0.002     0.003     0.019    -0.011    -0.010
  19       0.002    -0.000    -0.001    -0.003    -0.001    -0.002
  20       0.007    -0.011     0.004    -0.032    -0.036     0.029
  21      -0.018     0.006     0.012    -0.001    -0.006     0.008
  22      -0.191     0.400    -0.209    -0.223     0.104     0.098
  23       0.019    -0.016    -0.003    -0.009    -0.017     0.009
  24       0.009     0.000    -0.010     0.014    -0.010    -0.007
  25      -0.010     0.014    -0.005     0.008     0.001    -0.003
  26      -0.013     0.028    -0.015     0.015     0.002    -0.005
  27      -0.008     0.019    -0.011    -0.001     0.001    -0.004
  28      -0.056     0.308    -0.252    -0.114     0.006     0.057
  29      -0.140    -0.010     0.150     0.068     0.333    -0.096
  30       0.172    -0.104    -0.068    -0.047    -0.321     0.058
  31       0.118     0.091    -0.209     0.244     0.246     0.167
  32      -0.032    -0.009     0.041     0.006     0.007    -0.023
  33      -0.007     0.014    -0.007     0.012    -0.002    -0.017
  34      -0.009    -0.002     0.012     0.005    -0.008    -0.017
  35      -0.010     0.011    -0.001    -0.004     0.002    -0.015
  36      -0.012     0.003     0.009     0.017     0.014     0.017
  37      -0.017    -0.002     0.020    -0.007     0.021     0.005
  38       0.033    -0.022    -0.010     0.008    -0.001    -0.003
  39      -0.160    -0.132     0.293     0.006     0.145    -0.251
  40      -0.012     0.020    -0.008    -0.001     0.003    -0.009
  41       0.000    -0.004     0.004     0.007    -0.012    -0.006
  42       0.000     0.007    -0.007    -0.009    -0.003     0.003
  43      -0.001     0.013    -0.012     0.009    -0.001     0.004
  44      -0.173     1.069    -0.896    -0.285    -0.163     0.468
  45      -0.259    -0.109     0.368     0.129     0.930    -0.388
  46      -0.005     0.004     0.002    -0.004     0.003    -0.000
  47       0.006    -0.044     0.038     0.025    -0.011     0.044
  48       0.016    -0.224     0.208    -0.104    -0.053    -0.144
  49       0.004    -0.007     0.003    -0.004    -0.013     0.006
  50      -0.191     0.092     0.099    -0.107     0.041    -0.049
  51      -0.021    -0.055     0.076     0.067    -0.009     0.053
  52       0.004    -0.075     0.071     0.003     0.018    -0.008
  53      -0.006    -0.022     0.028     0.044     0.048     0.002
  54       0.116    -0.128     0.012     0.035     0.093     0.002
```

VASP's hyperfine couplings need a net moment, so for those the cell is run in LAK with its spins parallel, as a strong field would leave them.

```
       N       E                     dE             d eps       ncg     rms          rms(c)
DAV:  22     0.490873986754E+02    0.43573E-04   -0.24932E-04 27945   0.145E-01    0.273E-02
DAV:  23     0.490873747490E+02   -0.23926E-04   -0.41356E-05 15630   0.353E-02    0.239E-02
DAV:  24     0.490873661829E+02   -0.85662E-05   -0.39732E-06 11715   0.352E-02
   1 F= 0.49087366E+02 E0= 0.49087366E+02  d E =-.231364E-17  mag=     5.9998
```

In LAK, every nucleus was given a gyromagnetic ratio of 1 MHz/T, so a coupling in MHz, times half of the cell's moment of 6.000 μB, is a field in tesla.

```
Fermi contact (isotropic) hyperfine coupling parameter (MHz)
 -------------------------------------------------------------
  ion      A_pw      A_1PS     A_1AE     A_1c      A_tot
 -------------------------------------------------------------
   1      -0.001    -0.001    -0.034     0.001    -0.034
   2       0.000     0.000     0.004    -0.000     0.004
   3      -0.000     0.000     0.002     0.000     0.002
   4       0.000     0.000     0.000     0.000     0.000
   5      -0.000     0.000     0.001     0.000     0.001
   6      -0.000    -0.000     0.007    -0.000     0.007
   7      -0.000    -0.000     0.019     0.000     0.019
   8      -0.041    -0.040     1.457    -0.055     1.456
   9      -0.000    -0.000    -0.002    -0.000    -0.002
  10      -0.000    -0.000     0.027     0.000     0.027
  11       0.000     0.000    -0.003     0.000    -0.003
  12      -0.000    -0.000     0.001    -0.000     0.001
  13      -0.001    -0.001     0.039    -0.001     0.039
  14       0.000     0.000    -0.005     0.000    -0.005
  15      -0.001    -0.001     0.084    -0.001     0.084
  16      -0.000    -0.000     0.019    -0.000     0.019
  17      -0.001    -0.001     0.098    -0.001     0.098
  18      -0.000    -0.000     0.001    -0.001     0.001
  19       0.000     0.000    -0.003    -0.000    -0.003
  20      -0.003    -0.003     0.082    -0.004     0.082
  21      -0.001    -0.001     0.014    -0.001     0.014
  22      -0.035    -0.033     1.351    -0.045     1.349
  23      -0.000    -0.000    -0.010    -0.000    -0.010
  24      -0.000    -0.000     0.001    -0.000     0.001
  25      -0.000    -0.000     0.005    -0.000     0.005
  26      -0.000    -0.000     0.015    -0.000     0.015
  27      -0.000    -0.000     0.048     0.000     0.048
  28      -0.049    -0.047     1.197    -0.071     1.195
  29      -0.070    -0.067     2.455    -0.093     2.453
  30      -0.035    -0.034     1.538    -0.043     1.536
  31      -0.040    -0.038     1.183    -0.055     1.181
  32      -0.002    -0.002     0.112    -0.002     0.112
  33      -0.000    -0.000     0.015    -0.000     0.015
  34      -0.000    -0.000     0.007    -0.000     0.007
  35      -0.001    -0.001     0.027    -0.001     0.027
  36       0.000     0.000    -0.027    -0.000    -0.027
  37      -0.001    -0.001     0.028    -0.002     0.028
  38      -0.001    -0.001     0.015    -0.001     0.015
  39      -0.049    -0.047     1.189    -0.072     1.187
  40      -0.000    -0.000     0.020    -0.000     0.020
  41      -0.001    -0.001     0.042    -0.001     0.042
  42      -0.000    -0.000     0.028     0.000     0.028
  43      -0.000    -0.000     0.024    -0.000     0.024
  44      15.844    15.831    15.531   -24.571    15.545
  45      15.791    15.778    15.430   -24.490    15.442
  46       0.003     0.003    -0.005    -0.002    -0.005
  47       0.060     0.060     0.039    -0.026     0.039
  48       0.253     0.253    -0.182    -0.119    -0.182
  49       0.011     0.011    -0.010    -0.005    -0.010
  50       0.202     0.202    -0.060    -0.094    -0.060
  51       0.063     0.063     0.201    -0.027     0.201
  52       0.055     0.055     0.093    -0.023     0.093
  53       0.052     0.052    -0.094    -0.025    -0.094
  54       0.113     0.113     0.043    -0.053     0.043

Dipolar hyperfine coupling parameters (MHz)
 ---------------------------------------------------------------------
  ion      A_xx      A_yy      A_zz      A_xy      A_xz      A_yz
 ---------------------------------------------------------------------
   1      -0.000    -0.003     0.003    -0.021    -0.018     0.021
   2      -0.001     0.007    -0.006    -0.001    -0.001    -0.001
   3       0.014    -0.008    -0.006    -0.004    -0.000    -0.001
   4       0.000    -0.003     0.002    -0.001    -0.004    -0.003
   5      -0.011     0.007     0.004     0.007    -0.002    -0.014
   6       0.010    -0.002    -0.008    -0.018    -0.009     0.011
   7      -0.005     0.015    -0.010     0.011    -0.001    -0.006
   8       0.131    -0.180     0.049     0.202    -0.283    -0.241
   9       0.016     0.002    -0.018    -0.026    -0.004     0.001
  10       0.006    -0.001    -0.006     0.001    -0.003     0.004
  11      -0.001     0.010    -0.009    -0.013    -0.003     0.006
  12       0.002     0.003    -0.006    -0.001    -0.002    -0.003
  13       0.046    -0.027    -0.019    -0.011    -0.022     0.005
  14       0.005    -0.006     0.001    -0.002     0.010    -0.002
  15       0.012    -0.023     0.011     0.004    -0.023    -0.002
  16       0.004    -0.006     0.002    -0.008    -0.009     0.005
  17      -0.012     0.025    -0.014    -0.015     0.000    -0.007
  18      -0.001    -0.003     0.004     0.018    -0.011    -0.010
  19       0.001    -0.001    -0.001    -0.003    -0.001    -0.002
  20       0.007    -0.011     0.004    -0.031    -0.035     0.028
  21      -0.017     0.003     0.014    -0.000    -0.005     0.007
  22      -0.202     0.429    -0.227    -0.241     0.093     0.103
  23       0.019    -0.017    -0.003    -0.009    -0.016     0.009
  24       0.010    -0.000    -0.010     0.015    -0.010    -0.007
  25      -0.010     0.015    -0.005     0.008     0.001    -0.003
  26      -0.013     0.029    -0.016     0.015     0.002    -0.005
  27      -0.009     0.020    -0.011    -0.001     0.001    -0.005
  28      -0.073     0.337    -0.265    -0.135    -0.005     0.069
  29      -0.147    -0.015     0.162     0.089     0.367    -0.093
  30       0.184    -0.132    -0.052    -0.050    -0.352     0.062
  31       0.137     0.082    -0.219     0.273     0.255     0.177
  32      -0.029    -0.007     0.036     0.006     0.007    -0.020
  33      -0.006     0.013    -0.006     0.012    -0.001    -0.017
  34      -0.009    -0.002     0.011     0.005    -0.007    -0.016
  35      -0.010     0.012    -0.002    -0.005     0.002    -0.015
  36      -0.011     0.001     0.010     0.016     0.014     0.016
  37      -0.016    -0.002     0.018    -0.006     0.019     0.006
  38       0.030    -0.021    -0.009     0.007    -0.001    -0.002
  39      -0.162    -0.139     0.301    -0.014     0.178    -0.265
  40      -0.012     0.020    -0.008    -0.002     0.003    -0.009
  41      -0.000    -0.004     0.004     0.006    -0.011    -0.005
  42       0.000     0.007    -0.007    -0.010    -0.003     0.003
  43      -0.000     0.012    -0.011     0.009    -0.001     0.004
  44      -0.166     1.089    -0.923    -0.277    -0.175     0.485
  45      -0.256    -0.114     0.371     0.139     0.938    -0.405
  46      -0.005     0.003     0.002    -0.003     0.003    -0.000
  47       0.006    -0.042     0.036     0.022    -0.010     0.044
  48       0.012    -0.210     0.198    -0.093    -0.046    -0.135
  49       0.004    -0.007     0.003    -0.004    -0.012     0.006
  50      -0.174     0.081     0.093    -0.097     0.039    -0.044
  51      -0.022    -0.053     0.075     0.060    -0.006     0.047
  52       0.004    -0.071     0.067     0.002     0.021    -0.008
  53      -0.004    -0.020     0.024     0.042     0.045     0.004
  54       0.109    -0.119     0.010     0.035     0.089     0.003
```

At Cu6, atom 51 of the table, the tensor's principal values are 16.15, 62.16 and -78.31 V/Å². As 1 V/Å² is 10²⁰ V/m², Vzz = -7.831×10²¹ V/m², and η = |1.615 − (6.216)|/7.831 = 0.59. Its coupling is C_Q = eQVzz/h = 0.02418 × (-220) × (-7.831) = 41.658 MHz.

| Site | Atoms | Vzz (10²¹ V/m²) | η |
| --- | --- | --- | --- |
| B1 | 1 | -0.701 ± 0.008 | 0.97 ± <0.01 |
| B2 | 1 | +1.350 ± 0.006 | 0.59 ± 0.02 |
| Al1 | 1 | -0.397 ± 0.001 | 0.80 ± 0.02 |
| Al2 | 1 | +0.398 ± 0.004 | 0.79 ± 0.02 |
| Al3 | 1 | -1.307 ± 0.001 | 0.64 ± <0.01 |
| P1 | 1 | -11.263 ± 0.466 | 0.07 ± 0.01 |
| P2 | 1 | -0.262 ± 0.007 | 0.83 ± <0.01 |
| Cl1 | 1 | -9.974 ± 0.724 | 0.25 ± 0.03 |
| Cl2 | 1 | +27.287 ± 0.024 | 0.05 ± <0.01 |
| Cl3 | 1 | +27.051 ± 0.019 | 0.05 ± 0.01 |
| Cl4 | 1 | +27.676 ± 0.040 | 0.10 ± <0.01 |
| Cl5 | 1 | +11.584 ± 0.131 | 0.72 ± 0.07 |
| Cl6 | 1 | +11.154 ± 0.106 | 0.69 ± 0.08 |
| Cl7 | 1 | +11.147 ± 0.060 | 0.72 ± 0.07 |
| Cl8 | 1 | +10.659 ± 0.173 | 0.92 ± 0.08 |
| Cl9 | 1 | +12.690 ± 0.157 | 0.66 ± 0.06 |
| Cl10 | 1 | +12.580 ± 0.136 | 0.50 ± 0.05 |
| Cl11 | 1 | +10.741 ± 0.111 | 0.87 ± 0.08 |
| Cl12 | 1 | +10.137 ± 0.026 | 0.95 ± 0.10 |
| Cl13 | 1 | +23.164 ± 0.130 | 0.08 ± <0.01 |
| Cl14 | 1 | +19.713 ± 0.144 | 0.50 ± 0.05 |
| Cl15 | 1 | +17.545 ± 0.018 | 0.67 ± 0.03 |
| Cl16 | 1 | +21.339 ± 0.077 | 0.38 ± 0.04 |
| Cl17 | 1 | +31.381 ± 0.058 | 0.01 ± <0.01 |
| Cl18 | 1 | +31.441 ± 0.071 | 0.01 ± <0.01 |
| Cl19 | 1 | +31.644 ± 0.076 | 0.01 ± <0.01 |
| Cl20 | 1 | +31.493 ± 0.068 | 0.00 ± <0.01 |
| Cl21 | 1 | -10.259 ± 0.824 | 0.42 ± 0.04 |
| Cl22 | 1 | -8.989 ± 0.710 | 0.81 ± 0.01 |
| Cl23 | 1 | -12.695 ± 1.067 | 0.28 ± 0.01 |
| Cl24 | 1 | -10.856 ± 0.662 | 0.22 ± <0.01 |
| Cl25 | 1 | +10.668 ± 0.025 | 0.89 ± 0.08 |
| Cl26 | 1 | +11.575 ± 0.217 | 0.05 ± <0.01 |
| Cl27 | 1 | +10.181 ± 0.010 | 0.79 ± 0.08 |
| Cl28 | 1 | +10.578 ± 0.004 | 0.86 ± 0.10 |
| Cl29 | 1 | +9.672 ± 0.389 | 0.09 ± 0.02 |
| Cl30 | 1 | -11.117 ± 0.906 | 0.92 ± 0.01 |
| Cl31 | 1 | +4.556 ± 0.344 | 0.81 ± 0.02 |
| Cl32 | 1 | -8.030 ± 0.625 | 0.38 ± 0.03 |
| Cl33 | 1 | +22.566 ± 0.171 | 0.10 ± 0.01 |
| Cl34 | 1 | +15.875 ± 0.039 | 0.28 ± 0.01 |
| Cl35 | 1 | +22.771 ± 0.144 | 0.06 ± 0.01 |
| Cl36 | 1 | +19.317 ± 0.089 | 0.50 ± 0.04 |
| Co1 | 1 | -0.968 ± 0.016 | 0.40 ± 0.06 |
| Co2 | 1 | +1.174 ± 0.031 | 0.78 ± 0.12 |
| Cu1 | 1 | -3.151 ± 0.319 | 0.62 ± 0.03 |
| Cu2 | 1 | -2.687 ± 0.688 | 0.86 ± 0.12 |
| Cu3 | 1 | +3.405 ± 0.163 | 0.60 ± 0.08 |
| Cu4 | 1 | +5.678 ± 0.474 | 0.39 ± 0.05 |
| Cu5 | 1 | +4.468 ± 0.251 | 0.57 ± 0.08 |
| Cu6 | 1 | -7.831 ± 1.214 | 0.59 ± 0.07 |
| Cu7 | 1 | +6.085 ± 0.771 | 0.19 ± 0.07 |
| Cu8 | 1 | +5.820 ± 0.608 | 0.69 ± 0.02 |
| Cu9 | 1 | +2.811 ± 0.243 | 0.76 ± 0.06 |

| Site | Nucleus | C_Q (MHz) | Lines with no applied or hyperfine field (MHz) |
| --- | --- | --- | --- |
| B1 | ¹¹B | -0.688 ± 0.008 | 0.394 |
| B2 | ¹¹B | +1.33 ± 0.01 | 0.70 |
| Al1 | ²⁷Al | -1.41 ± <0.01 | 0.33, 0.39 |
| Al2 | ²⁷Al | +1.41 ± 0.01 | 0.32, 0.39 |
| Al3 | ²⁷Al | -4.63 ± <0.01 | 0.95, 1.30 |
| Cl1 | ³⁵Cl | +19.70 ± 1.43 | 9.96 |
| Cl2 | ³⁵Cl | -53.9 ± <0.1 | 27.0 |
| Cl3 | ³⁵Cl | -53.4 ± <0.1 | 26.7 |
| Cl4 | ³⁵Cl | -54.7 ± 0.1 | 27.4 |
| Cl5 | ³⁵Cl | -22.88 ± 0.26 | 12.38 |
| Cl6 | ³⁵Cl | -22.03 ± 0.21 | 11.87 |
| Cl7 | ³⁵Cl | -22.02 ± 0.12 | 11.91 |
| Cl8 | ³⁵Cl | -21.06 ± 0.34 | 11.93 |
| Cl9 | ³⁵Cl | -25.07 ± 0.31 | 13.40 |
| Cl10 | ³⁵Cl | -24.85 ± 0.27 | 12.93 |
| Cl11 | ³⁵Cl | -21.22 ± 0.22 | 11.89 |
| Cl12 | ³⁵Cl | -20.02 ± 0.05 | 11.41 |
| Cl13 | ³⁵Cl | -45.8 ± 0.3 | 22.9 |
| Cl14 | ³⁵Cl | -38.9 ± 0.3 | 20.3 |
| Cl15 | ³⁵Cl | -34.7 ± <0.1 | 18.6 |
| Cl16 | ³⁵Cl | -42.2 ± 0.2 | 21.6 |
| Cl17 | ³⁵Cl | -62.0 ± 0.1 | 31.0 |
| Cl18 | ³⁵Cl | -62.1 ± 0.1 | 31.1 |
| Cl19 | ³⁵Cl | -62.5 ± 0.1 | 31.3 |
| Cl20 | ³⁵Cl | -62.2 ± 0.1 | 31.1 |
| Cl21 | ³⁵Cl | +20.27 ± 1.63 | 10.43 |
| Cl22 | ³⁵Cl | +17.76 ± 1.40 | 9.81 |
| Cl23 | ³⁵Cl | +25.08 ± 2.11 | 12.71 |
| Cl24 | ³⁵Cl | +21.45 ± 1.31 | 10.81 |
| Cl25 | ³⁵Cl | -21.07 ± 0.05 | 11.85 |
| Cl26 | ³⁵Cl | -22.87 ± 0.43 | 11.44 |
| Cl27 | ³⁵Cl | -20.11 ± 0.02 | 11.06 |
| Cl28 | ³⁵Cl | -20.90 ± 0.01 | 11.68 |
| Cl29 | ³⁵Cl | -19.11 ± 0.77 | 9.57 |
| Cl30 | ³⁵Cl | +21.96 ± 1.79 | 12.43 |
| Cl31 | ³⁵Cl | -9.00 ± 0.68 | 4.97 |
| Cl32 | ³⁵Cl | +15.86 ± 1.23 | 8.12 |
| Cl33 | ³⁵Cl | -44.6 ± 0.3 | 22.3 |
| Cl34 | ³⁵Cl | -31.4 ± 0.1 | 15.9 |
| Cl35 | ³⁵Cl | -45.0 ± 0.3 | 22.5 |
| Cl36 | ³⁵Cl | -38.2 ± 0.2 | 19.9 |
| Co1 | ⁵⁹Co | -9.83 ± 0.16 | 1.02, 1.32, 2.07 |
| Co2 | ⁵⁹Co | +11.93 ± 0.31 | 1.90, 1.55, 2.39 |
| Cu1 | ⁶³Cu | +16.76 ± 1.70 | 8.90 |
| Cu2 | ⁶³Cu | +14.30 ± 3.66 | 7.99 |
| Cu3 | ⁶³Cu | -18.11 ± 0.87 | 9.59 |
| Cu4 | ⁶³Cu | -30.2 ± 2.5 | 15.5 |
| Cu5 | ⁶³Cu | -23.77 ± 1.34 | 12.52 |
| Cu6 | ⁶³Cu | +41.7 ± 6.5 | 22.0 |
| Cu7 | ⁶³Cu | -32.4 ± 4.1 | 16.3 |
| Cu8 | ⁶³Cu | -31.0 ± 3.2 | 16.7 |
| Cu9 | ⁶³Cu | -14.95 ± 1.29 | 8.17 |

A contact field is the valence coupling A_tot and the core's A_1c together. The table's values are r²SCAN's, but for its last column. At Co1 the field is (16.600 + (-23.963)) × 3.000 = -22.09 T. A negative field opposes the cell's net magnetic moment. Moments are those inside a sphere round each atom.

| Site | Moment (μB) | Valence part (T) | Core part (T) | Contact field (T) | Largest dipolar part (T) | Contact field in LAK (T) |
| --- | --- | --- | --- | --- | --- | --- |
| B1 | -0.001 | -0.07 | +0.00 | -0.07 ± 0.03 | +0.12 | -0.10 |
| B2 | +0.000 | +0.01 | +0.00 | +0.01 ± <0.01 | +0.02 | +0.01 |
| Al1 | +0.000 | +0.01 | +0.00 | +0.01 ± <0.01 | +0.04 | +0.01 |
| Al2 | +0.000 | +0.00 | +0.00 | +0.00 ± <0.01 | -0.02 | +0.00 |
| Al3 | +0.000 | +0.01 | +0.00 | +0.01 ± <0.01 | +0.06 | +0.00 |
| P1 | +0.000 | +0.06 | +0.00 | +0.06 ± 0.04 | +0.08 | +0.02 |
| P2 | +0.000 | +0.06 | +0.00 | +0.06 ± 0.01 | +0.06 | +0.06 |
| Cl1 | +0.031 | +3.77 | -0.16 | +3.61 ± 0.59 | +1.45 | +4.20 |
| Cl2 | +0.000 | +0.00 | +0.00 | +0.00 ± 0.01 | +0.11 | -0.01 |
| Cl3 | +0.000 | +0.07 | +0.00 | +0.07 ± 0.01 | -0.03 | +0.08 |
| Cl4 | +0.000 | -0.01 | +0.00 | -0.01 ± <0.01 | +0.06 | -0.01 |
| Cl5 | +0.000 | +0.01 | +0.00 | +0.01 ± <0.01 | -0.02 | +0.00 |
| Cl6 | +0.001 | +0.12 | -0.01 | +0.11 ± <0.01 | +0.18 | +0.11 |
| Cl7 | +0.000 | +0.00 | +0.00 | +0.00 ± 0.01 | +0.05 | -0.01 |
| Cl8 | +0.001 | +0.23 | +0.00 | +0.23 ± 0.02 | +0.11 | +0.25 |
| Cl9 | +0.000 | +0.06 | +0.00 | +0.06 ± <0.01 | +0.05 | +0.06 |
| Cl10 | +0.001 | +0.29 | +0.00 | +0.29 ± <0.01 | +0.10 | +0.29 |
| Cl11 | +0.000 | +0.01 | +0.00 | +0.00 ± <0.01 | +0.08 | +0.00 |
| Cl12 | +0.000 | +0.00 | +0.00 | +0.00 ± 0.01 | +0.01 | -0.01 |
| Cl13 | +0.002 | +0.20 | -0.01 | +0.19 ± 0.04 | +0.20 | +0.23 |
| Cl14 | +0.001 | +0.04 | -0.01 | +0.03 ± 0.01 | -0.06 | +0.04 |
| Cl15 | +0.026 | +3.58 | -0.13 | +3.45 ± 0.46 | +1.44 | +3.91 |
| Cl16 | +0.000 | -0.02 | +0.00 | -0.02 ± 0.01 | +0.09 | -0.03 |
| Cl17 | +0.000 | +0.01 | +0.00 | +0.01 ± 0.01 | +0.07 | +0.00 |
| Cl18 | +0.000 | +0.02 | +0.00 | +0.02 ± <0.01 | +0.05 | +0.01 |
| Cl19 | +0.000 | +0.04 | +0.00 | +0.04 ± 0.01 | +0.10 | +0.04 |
| Cl20 | +0.000 | +0.12 | +0.00 | +0.12 ± 0.02 | +0.06 | +0.14 |
| Cl21 | +0.035 | +2.76 | -0.21 | +2.55 ± 0.82 | +1.04 | +3.37 |
| Cl22 | +0.051 | +6.32 | -0.26 | +6.06 ± 1.02 | -1.17 | +7.08 |
| Cl23 | +0.026 | +4.16 | -0.12 | +4.04 ± 0.44 | +1.21 | +4.48 |
| Cl24 | +0.029 | +2.92 | -0.16 | +2.76 ± 0.62 | +1.43 | +3.38 |
| Cl25 | +0.002 | +0.32 | -0.01 | +0.31 ± 0.02 | +0.15 | +0.33 |
| Cl26 | +0.000 | +0.05 | +0.00 | +0.05 ± 0.01 | +0.08 | +0.04 |
| Cl27 | +0.000 | +0.03 | +0.00 | +0.03 ± 0.01 | +0.08 | +0.02 |
| Cl28 | +0.000 | +0.06 | +0.00 | +0.06 ± 0.02 | +0.07 | +0.08 |
| Cl29 | +0.000 | -0.06 | +0.00 | -0.06 ± 0.02 | +0.10 | -0.08 |
| Cl30 | +0.001 | +0.08 | -0.01 | +0.08 ± <0.01 | +0.09 | +0.08 |
| Cl31 | +0.001 | +0.04 | -0.01 | +0.04 ± 0.01 | +0.10 | +0.04 |
| Cl32 | +0.035 | +2.76 | -0.21 | +2.55 ± 0.79 | +1.31 | +3.34 |
| Cl33 | +0.000 | +0.05 | +0.00 | +0.05 ± 0.01 | +0.07 | +0.06 |
| Cl34 | +0.001 | +0.13 | +0.00 | +0.13 ± <0.01 | +0.05 | +0.12 |
| Cl35 | +0.000 | +0.06 | +0.00 | +0.06 ± 0.02 | +0.04 | +0.08 |
| Cl36 | +0.000 | +0.09 | +0.00 | +0.09 ± 0.02 | +0.05 | +0.07 |
| Co1 | +2.581 | +49.80 | -71.89 | -22.09 ± 4.99 | +3.73 | -27.08 |
| Co2 | +2.567 | +49.33 | -71.55 | -22.22 ± 4.92 | +3.26 | -27.14 |
| Cu1 | +0.000 | -0.01 | -0.01 | -0.02 ± 0.01 | -0.02 | -0.02 |
| Cu2 | +0.008 | +0.23 | -0.08 | +0.15 ± 0.11 | -0.22 | +0.04 |
| Cu3 | +0.031 | -0.46 | -0.37 | -0.83 ± 0.08 | -0.93 | -0.90 |
| Cu4 | +0.001 | -0.02 | -0.02 | -0.04 ± 0.01 | +0.06 | -0.04 |
| Cu5 | +0.026 | -0.06 | -0.29 | -0.35 ± 0.11 | -0.69 | -0.46 |
| Cu6 | +0.009 | +0.62 | -0.09 | +0.53 ± 0.01 | -0.36 | +0.52 |
| Cu7 | +0.007 | +0.40 | -0.07 | +0.32 ± 0.11 | +0.23 | +0.21 |
| Cu8 | +0.007 | -0.26 | -0.08 | -0.34 ± 0.01 | +0.21 | -0.36 |
| Cu9 | +0.015 | +0.18 | -0.17 | +0.01 ± 0.04 | +0.52 | -0.03 |

### CuCl, a competing phase

Within 0.02 Å its space group is F-43m, and its cell of 2 atoms has these vectors in Å, which fix x, y and z: a₁ = (0.0000, 2.6601, 2.6601); a₂ = (2.6601, 0.0000, 2.6601); a₃ = (2.6601, 2.6601, 0.0000). Each atom's number in VASP's tables for this cell (a supercell has its own), its site and its fractional coordinates are:

```
  1 Cl1   0.75000 0.75000 0.75000
  2 Cu1   0.00000 0.00000 0.00000
```

| Site | Atoms in the cell | Neighbours (within 1.2 times either atom's nearest, as they are or scaled by covalent radii, with no atom but hydrogen between; a cation among anions lists only those) |
| --- | --- | --- |
| Cl1 | 1 | 4 Cu at 2.30 Å |
| Cu1 | 1 | 4 Cl at 2.30 Å |

The main run is in r²SCAN, on a 8×8×8 mesh of k-points. Its settings, its last cycles and its gradients are:

```
ENCUT = 600
LASPH = True
EDIFF = 4e-07
ISMEAR = 0
SIGMA = 0.03
METAGGA = R2SCAN
LEFG = True

       N       E                     dE             d eps       ncg     rms          rms(c)
DAV:   7    -0.179724937064E+02   -0.10297E-05   -0.11946E-06  2432   0.689E-03    0.403E-03
DAV:   8    -0.179724941344E+02   -0.42796E-06   -0.17268E-07  2272   0.259E-03    0.207E-03
DAV:   9    -0.179724939447E+02    0.18970E-06   -0.20549E-08  1520   0.122E-03
   1 F= -.17972494E+02 E0= -.17972494E+02  d E =-.144800E-64

Electric field gradients (V/A^2)
---------------------------------------------------------------------
 ion       V_xx      V_yy      V_zz      V_xy      V_xz      V_yz
---------------------------------------------------------------------
   1       0.000     0.000    -0.000    -0.002    -0.002    -0.002
   2      -0.000    -0.000     0.000    -0.010    -0.010    -0.010
```

For an error bar it is repeated in LAK, on a 8×8×8 mesh of k-points. Its settings, its last cycles and its gradients are:

```
ENCUT = 600
LASPH = True
EDIFF = 4e-07
ISMEAR = 0
SIGMA = 0.03
METAGGA = LAK
LEFG = True

       N       E                     dE             d eps       ncg     rms          rms(c)
DAV:   8     0.106954178779E+02   -0.23005E-04   -0.36204E-06  2000   0.160E-02    0.157E-03
DAV:   9     0.106954153102E+02   -0.25677E-05   -0.16269E-07  2048   0.262E-03    0.110E-03
DAV:  10     0.106954151671E+02   -0.14311E-06   -0.20319E-08  1056   0.123E-03
   1 F= 0.10695415E+02 E0= 0.10695415E+02  d E =-.619481E-30

Electric field gradients (V/A^2)
---------------------------------------------------------------------
 ion       V_xx      V_yy      V_zz      V_xy      V_xz      V_yz
---------------------------------------------------------------------
   1       0.000     0.000    -0.000    -0.002    -0.002    -0.002
   2       0.000     0.000    -0.000    -0.010    -0.010    -0.010
```

Every gradient is under 0.005×10²¹ V/m², which is the numerical noise.

| Site | Atoms | Vzz (10²¹ V/m²) | η |
| --- | --- | --- | --- |
| Cl1 | 1 | +0.000 ± <0.001 | none |
| Cu1 | 1 | -0.002 ± <0.001 | none |

### AlCuCl4, a competing phase

Within 0.02 Å its space group is P-42c, and its cell of 12 atoms has these vectors in Å, which fix x, y and z: a₁ = (5.2788, 0.0000, 0.0000); a₂ = (0.0000, 5.2788, 0.0000); a₃ = (0.0000, 0.0000, 10.0405). Each atom's number in VASP's tables for this cell (a supercell has its own), its site and its fractional coordinates are:

```
  1 Al1   0.50000 0.00000 0.25000
  2 Al1   0.00000 0.50000 0.75000
  3 Cl1   0.76824 0.74326 0.87138
  4 Cl1   0.23176 0.25674 0.87138
  5 Cl1   0.74326 0.76824 0.37138
  6 Cl1   0.76824 0.25674 0.62862
  7 Cl1   0.23176 0.74326 0.62862
  8 Cl1   0.74326 0.23176 0.12862
  9 Cl1   0.25674 0.76824 0.12862
 10 Cl1   0.25674 0.23176 0.37138
 11 Cu1   0.50000 0.50000 0.00000
 12 Cu1   0.50000 0.50000 0.50000
```

| Site | Atoms in the cell | Neighbours (within 1.2 times either atom's nearest, as they are or scaled by covalent radii, with no atom but hydrogen between; a cation among anions lists only those) |
| --- | --- | --- |
| Al1 | 2 | 4 Cl at 2.15 Å |
| Cl1 | 8 | 1 Al at 2.15 Å; 1 Cu at 2.31 Å |
| Cu1 | 2 | 4 Cl at 2.31 Å |

The main run is in r²SCAN, on a 5×5×3 mesh of k-points. Its settings, its last cycles and its gradients are:

```
ENCUT = 600
LASPH = True
EDIFF = 2.4e-06
ISMEAR = 0
SIGMA = 0.03
METAGGA = R2SCAN
LEFG = True

       N       E                     dE             d eps       ncg     rms          rms(c)
DAV:   7    -0.100182174152E+03   -0.10653E-04   -0.21451E-04  2080   0.105E-01    0.252E-02
DAV:   8    -0.100182180618E+03   -0.64662E-05   -0.20791E-05  1732   0.267E-02    0.107E-02
DAV:   9    -0.100182180768E+03   -0.14958E-06   -0.57532E-06  1056   0.266E-02
   1 F= -.10018218E+03 E0= -.10018218E+03  d E =-.271087E-58

Electric field gradients (V/A^2)
---------------------------------------------------------------------
 ion       V_xx      V_yy      V_zz      V_xy      V_xz      V_yz
---------------------------------------------------------------------
   1      -2.177     0.711     1.467    -0.000     0.000     0.000
   2       0.711    -2.177     1.467    -0.000    -0.000     0.000
   3      -0.114     6.594    -6.480   -27.175   -95.287    28.040
   4      -0.114     6.594    -6.480   -27.175    95.287   -28.040
   5       6.594    -0.114    -6.480   -27.175    28.040   -95.287
   6      -0.114     6.594    -6.480    27.175    95.287    28.040
   7      -0.114     6.594    -6.480    27.175   -95.287   -28.040
   8       6.594    -0.114    -6.480    27.175   -28.040   -95.287
   9       6.594    -0.114    -6.480    27.175    28.040    95.287
  10       6.594    -0.114    -6.480   -27.175   -28.040    95.287
  11       2.557     2.557    -5.113     0.000     0.000     0.000
  12       2.557     2.557    -5.113     0.000     0.000     0.000
```

For an error bar it is repeated in LAK, on a 5×5×3 mesh of k-points. Its settings, its last cycles and its gradients are:

```
ENCUT = 600
LASPH = True
EDIFF = 2.4e-06
ISMEAR = 0
SIGMA = 0.03
METAGGA = LAK
LEFG = True

       N       E                     dE             d eps       ncg     rms          rms(c)
DAV:   9     0.471566099994E+01   -0.27065E-04   -0.13741E-05  1216   0.360E-02    0.508E-03
DAV:  10     0.471565576081E+01   -0.52391E-05   -0.21819E-06   848   0.762E-03    0.356E-03
DAV:  11     0.471565740775E+01    0.16469E-05   -0.40718E-07   832   0.516E-03
   1 F= 0.47156574E+01 E0= 0.47156574E+01  d E =-.315222E-51

Electric field gradients (V/A^2)
---------------------------------------------------------------------
 ion       V_xx      V_yy      V_zz      V_xy      V_xz      V_yz
---------------------------------------------------------------------
   1      -2.153     0.688     1.465     0.000    -0.000     0.000
   2       0.688    -2.153     1.465    -0.000    -0.000     0.000
   3      -0.072     5.951    -5.879   -30.301   -90.302    30.613
   4      -0.072     5.951    -5.879   -30.301    90.302   -30.613
   5       5.951    -0.072    -5.879   -30.301    30.613   -90.302
   6      -0.072     5.951    -5.879    30.301    90.302    30.613
   7      -0.072     5.951    -5.879    30.301   -90.302   -30.613
   8       5.951    -0.072    -5.879    30.301   -30.613   -90.302
   9       5.951    -0.072    -5.879    30.301    30.613    90.302
  10       5.951    -0.072    -5.879   -30.301   -30.613    90.302
  11       2.278     2.278    -4.556    -0.000     0.000    -0.000
  12       2.278     2.278    -4.556    -0.000     0.000    -0.000
```

At Cl1, atom 3 of the table, the tensor's principal values are -8.53, -98.65 and 107.19 V/Å². As 1 V/Å² is 10²⁰ V/m², Vzz = 10.719×10²¹ V/m², and η = |-0.853 − (-9.865)|/10.719 = 0.84. Its coupling is C_Q = eQVzz/h = 0.02418 × (-81.7) × (10.719) = -21.175 MHz.

| Site | Atoms | Vzz (10²¹ V/m²) | η |
| --- | --- | --- | --- |
| Al1 | 2 | -0.218 ± 0.002 | 0.35 ± 0.01 |
| Cl1 | 8 | +10.719 ± 0.126 | 0.84 ± 0.08 |
| Cu1 | 2 | -0.511 ± 0.056 | 0.00 ± <0.01 |

| Site | Nucleus | C_Q (MHz) | Lines with no applied or hyperfine field (MHz) |
| --- | --- | --- | --- |
| Al1 | ²⁷Al | -0.772 ± 0.009 | 0.130, 0.226 |
| Cl1 | ³⁵Cl | -21.17 ± 0.25 | 11.77 |
| Cu1 | ⁶³Cu | +2.72 ± 0.30 | 1.36 |

### AlPCl8, a competing phase

Within 0.02 Å its space group is Pbcm, and its cell of 40 atoms has these vectors in Å, which fix x, y and z: a₁ = (-5.9990, 0.0000, 0.0000); a₂ = (0.0000, 0.0000, -13.5459); a₃ = (0.0000, -13.5833, 0.0000). Each atom's number in VASP's tables for this cell (a supercell has its own), its site and its fractional coordinates are:

```
  1 Al1   0.75191 0.75000 0.47644
  2 Al1   0.24809 0.25000 0.52356
  3 Al1   0.75191 0.25000 0.02356
  4 Al1   0.24809 0.75000 0.97644
  5 P1    0.54370 0.00000 0.75000
  6 P1    0.45630 0.50000 0.25000
  7 P1    0.45630 0.00000 0.25000
  8 P1    0.54370 0.50000 0.75000
  9 Cl1   0.88670 0.88206 0.53939
 10 Cl1   0.11330 0.38206 0.46061
 11 Cl1   0.88670 0.11794 0.96061
 12 Cl1   0.11330 0.61794 0.03939
 13 Cl1   0.11330 0.11794 0.46061
 14 Cl1   0.88670 0.61794 0.53939
 15 Cl1   0.11330 0.88206 0.03939
 16 Cl1   0.88670 0.38206 0.96061
 17 Cl2   0.39952 0.75000 0.49933
 18 Cl2   0.60048 0.25000 0.50067
 19 Cl2   0.39952 0.25000 0.00067
 20 Cl2   0.60048 0.75000 0.99933
 21 Cl3   0.81718 0.75000 0.31997
 22 Cl3   0.18282 0.25000 0.68003
 23 Cl3   0.81718 0.25000 0.18003
 24 Cl3   0.18282 0.75000 0.81997
 25 Cl4   0.35336 0.04777 0.85563
 26 Cl4   0.64663 0.54777 0.14437
 27 Cl4   0.35336 0.95223 0.64437
 28 Cl4   0.64663 0.45223 0.35563
 29 Cl4   0.64663 0.95223 0.14437
 30 Cl4   0.35336 0.45223 0.85563
 31 Cl4   0.64663 0.04777 0.35563
 32 Cl4   0.35336 0.54777 0.64437
 33 Cl5   0.73477 0.89439 0.79880
 34 Cl5   0.26523 0.39439 0.20120
 35 Cl5   0.73477 0.10561 0.70120
 36 Cl5   0.26523 0.60561 0.29880
 37 Cl5   0.26523 0.10561 0.20120
 38 Cl5   0.73477 0.60561 0.79880
 39 Cl5   0.26523 0.89439 0.29880
 40 Cl5   0.73477 0.39439 0.70120
```

| Site | Atoms in the cell | Neighbours (within 1.2 times either atom's nearest, as they are or scaled by covalent radii, with no atom but hydrogen between; a cation among anions lists only those) |
| --- | --- | --- |
| Al1 | 4 | 4 Cl at 2.14–2.16 Å |
| P1 | 4 | 4 Cl at 1.94 Å |
| Cl1 | 8 | 1 Al at 2.14 Å |
| Cl2 | 4 | 1 Al at 2.14 Å |
| Cl3 | 4 | 1 Al at 2.16 Å |
| Cl4 | 8 | 1 P at 1.94 Å |
| Cl5 | 8 | 1 P at 1.95 Å |

The main run is in r²SCAN, on a 4×2×2 mesh of k-points. Its settings, its last cycles and its gradients are:

```
ENCUT = 600
LASPH = True
EDIFF = 8e-06
ISMEAR = 0
SIGMA = 0.03
METAGGA = R2SCAN
LEFG = True

       N       E                     dE             d eps       ncg     rms          rms(c)
DAV:   5    -0.305279733209E+03   -0.54694E-04   -0.21342E-03  4800   0.111E-01    0.223E-01
DAV:   6    -0.305279849708E+03   -0.11650E-03   -0.66108E-04  4600   0.622E-02    0.406E-02
DAV:   7    -0.305279843815E+03    0.58933E-05   -0.76062E-05  4448   0.245E-02
   1 F= -.30527984E+03 E0= -.30527984E+03  d E =-.181502E-12

Electric field gradients (V/A^2)
---------------------------------------------------------------------
 ion       V_xx      V_yy      V_zz      V_xy      V_xz      V_yz
---------------------------------------------------------------------
   1      -0.683     4.205    -3.522     0.170     0.000    -0.000
   2      -0.683     4.205    -3.522     0.170     0.000    -0.000
   3      -0.683     4.205    -3.522    -0.170     0.000    -0.000
   4      -0.683     4.205    -3.522    -0.170     0.000     0.000
   5      -1.202    -0.976     2.178     0.000     0.000    -0.605
   6      -1.202    -0.976     2.178     0.000    -0.000     0.605
   7      -1.202    -0.976     2.178     0.000     0.000    -0.605
   8      -1.202    -0.976     2.178     0.000     0.000     0.605
   9     -35.116   -27.125    62.241    24.698    51.448    57.618
  10     -35.116   -27.125    62.241    24.698   -51.448   -57.618
  11     -35.116   -27.125    62.241   -24.698   -51.448    57.618
  12     -35.116   -27.125    62.241   -24.698    51.448   -57.618
  13     -35.116   -27.125    62.241    24.698    51.448    57.618
  14     -35.116   -27.125    62.241    24.698   -51.448   -57.618
  15     -35.116   -27.125    62.241   -24.698   -51.448    57.618
  16     -35.116   -27.125    62.241   -24.698    51.448   -57.618
  17     104.247   -48.170   -56.076   -21.507     0.000    -0.000
  18     104.247   -48.170   -56.076   -21.507    -0.000    -0.000
  19     104.247   -48.170   -56.076    21.507    -0.000    -0.000
  20     104.247   -48.170   -56.076    21.507     0.000    -0.000
  21     -41.801    94.824   -53.023   -26.927     0.000     0.000
  22     -41.801    94.824   -53.023   -26.927     0.000    -0.000
  23     -41.801    94.824   -53.023    26.927    -0.000     0.000
  24     -41.801    94.824   -53.023    26.927     0.000    -0.000
  25      10.620    93.622  -104.242  -209.765   -92.872   110.451
  26      10.620    93.622  -104.242  -209.765    92.872  -110.451
  27      10.620    93.622  -104.242   209.765    92.872   110.451
  28      10.620    93.622  -104.242   209.765   -92.872  -110.451
  29      10.620    93.622  -104.242  -209.765   -92.872   110.451
  30      10.620    93.622  -104.242  -209.765    92.872  -110.451
  31      10.620    93.622  -104.242   209.765    92.872   110.451
  32      10.620    93.622  -104.242   209.765   -92.872  -110.451
  33      10.607  -104.098    93.491    99.676  -203.985  -115.416
  34      10.607  -104.098    93.491    99.676   203.985   115.416
  35      10.607  -104.098    93.491   -99.676   203.985  -115.416
  36      10.607  -104.098    93.491   -99.676  -203.985   115.416
  37      10.607  -104.098    93.491    99.676  -203.985  -115.416
  38      10.607  -104.098    93.491    99.676   203.985   115.416
  39      10.607  -104.098    93.491   -99.676   203.985  -115.416
  40      10.607  -104.098    93.491   -99.676  -203.985   115.416
```

For an error bar it is repeated in LAK, on a 4×2×2 mesh of k-points. Its settings, its last cycles and its gradients are:

```
ENCUT = 600
LASPH = True
EDIFF = 8e-06
ISMEAR = 0
SIGMA = 0.03
METAGGA = LAK
LEFG = True

       N       E                     dE             d eps       ncg     rms          rms(c)
DAV:   6    -0.561443480017E+02   -0.29585E-03   -0.79892E-04  5056   0.825E-02    0.205E-01
DAV:   7    -0.561445331361E+02   -0.18513E-03   -0.30173E-04  4536   0.538E-02    0.482E-02
DAV:   8    -0.561445339331E+02   -0.79700E-06   -0.16574E-05  3024   0.133E-02
   1 F= -.56144534E+02 E0= -.56144534E+02  d E =-.126364E-20

Electric field gradients (V/A^2)
---------------------------------------------------------------------
 ion       V_xx      V_yy      V_zz      V_xy      V_xz      V_yz
---------------------------------------------------------------------
   1      -0.706     4.243    -3.537     0.145     0.000    -0.000
   2      -0.706     4.243    -3.537     0.145     0.000     0.000
   3      -0.706     4.243    -3.537    -0.145     0.000    -0.000
   4      -0.706     4.243    -3.537    -0.145     0.000     0.000
   5      -1.349    -0.998     2.347     0.000     0.000    -0.682
   6      -1.349    -0.998     2.347     0.000    -0.000     0.682
   7      -1.349    -0.998     2.347     0.000     0.000    -0.682
   8      -1.349    -0.998     2.347     0.000     0.000     0.682
   9     -35.314   -25.958    61.271    24.106    50.115    55.707
  10     -35.314   -25.958    61.271    24.106   -50.115   -55.707
  11     -35.314   -25.958    61.271   -24.106   -50.115    55.707
  12     -35.314   -25.958    61.271   -24.106    50.115   -55.707
  13     -35.314   -25.958    61.271    24.106    50.115    55.707
  14     -35.314   -25.958    61.271    24.106   -50.115   -55.707
  15     -35.314   -25.958    61.271   -24.106   -50.115    55.707
  16     -35.314   -25.958    61.271   -24.106    50.115   -55.707
  17     101.922   -46.811   -55.110   -21.055    -0.000     0.000
  18     101.922   -46.811   -55.110   -21.055    -0.000     0.000
  19     101.922   -46.811   -55.110    21.055    -0.000     0.000
  20     101.922   -46.811   -55.110    21.055     0.000     0.000
  21     -41.660    93.111   -51.451   -26.112     0.000     0.000
  22     -41.660    93.111   -51.451   -26.112     0.000     0.000
  23     -41.660    93.111   -51.451    26.112    -0.000     0.000
  24     -41.660    93.111   -51.451    26.112     0.000    -0.000
  25      10.302    93.694  -103.996  -209.325   -92.826   109.880
  26      10.302    93.694  -103.996  -209.325    92.826  -109.880
  27      10.302    93.694  -103.996   209.325    92.826   109.880
  28      10.302    93.694  -103.996   209.325   -92.826  -109.880
  29      10.302    93.694  -103.996  -209.325   -92.826   109.880
  30      10.302    93.694  -103.996  -209.325    92.826  -109.880
  31      10.302    93.694  -103.996   209.325    92.826   109.880
  32      10.302    93.694  -103.996   209.325   -92.826  -109.880
  33      10.498  -104.015    93.517    99.551  -203.453  -115.029
  34      10.498  -104.015    93.517    99.551   203.453   115.029
  35      10.498  -104.015    93.517   -99.551   203.453  -115.029
  36      10.498  -104.015    93.517   -99.551  -203.453   115.029
  37      10.498  -104.015    93.517    99.551  -203.453  -115.029
  38      10.498  -104.015    93.517    99.551   203.453   115.029
  39      10.498  -104.015    93.517   -99.551   203.453  -115.029
  40      10.498  -104.015    93.517   -99.551  -203.453   115.029
```

At Cl5, atom 33 of the table, the tensor's principal values are -153.55, -162.03 and 315.58 V/Å². As 1 V/Å² is 10²⁰ V/m², Vzz = 31.558×10²¹ V/m², and η = |-15.355 − (-16.203)|/31.558 = 0.03. Its coupling is C_Q = eQVzz/h = 0.02418 × (-81.7) × (31.558) = -62.343 MHz.

| Site | Atoms | Vzz (10²¹ V/m²) | η |
| --- | --- | --- | --- |
| Al1 | 4 | +0.421 ± 0.004 | 0.67 ± 0.01 |
| P1 | 4 | +0.229 ± 0.019 | 0.05 ± 0.04 |
| Cl1 | 8 | +11.253 ± 0.280 | 0.02 ± 0.01 |
| Cl2 | 4 | +10.722 ± 0.238 | 0.05 ± 0.01 |
| Cl3 | 4 | +9.994 ± 0.195 | 0.06 ± 0.01 |
| Cl4 | 8 | +31.555 ± 0.073 | 0.03 ± <0.01 |
| Cl5 | 8 | +31.558 ± 0.072 | 0.03 ± <0.01 |

| Site | Nucleus | C_Q (MHz) | Lines with no applied or hyperfine field (MHz) |
| --- | --- | --- | --- |
| Al1 | ²⁷Al | +1.49 ± 0.01 | 0.31, 0.42 |
| Cl1 | ³⁵Cl | -22.23 ± 0.55 | 11.12 |
| Cl2 | ³⁵Cl | -21.18 ± 0.47 | 10.59 |
| Cl3 | ³⁵Cl | -19.74 ± 0.38 | 9.88 |
| Cl4 | ³⁵Cl | -62.3 ± 0.1 | 31.2 |
| Cl5 | ³⁵Cl | -62.3 ± 0.1 | 31.2 |

### BPCl6, a competing phase

Within 0.02 Å its space group is Pnma, and its cell of 32 atoms has these vectors in Å, which fix x, y and z: a₁ = (0.0000, 0.0000, -6.7175); a₂ = (0.0000, -10.3105, 0.0000); a₃ = (-11.3970, 0.0000, 0.0000). Each atom's number in VASP's tables for this cell (a supercell has its own), its site and its fractional coordinates are:

```
  1 B1    0.42469 0.25000 0.35047
  2 B1    0.07531 0.25000 0.85047
  3 B1    0.57531 0.75000 0.64953
  4 B1    0.92469 0.75000 0.14953
  5 P1    0.71194 0.25000 0.39880
  6 P1    0.78806 0.25000 0.89880
  7 P1    0.28806 0.75000 0.60120
  8 P1    0.21194 0.75000 0.10120
  9 Cl1   0.89970 0.25000 0.26422
 10 Cl1   0.60030 0.25000 0.76422
 11 Cl1   0.10030 0.75000 0.73578
 12 Cl1   0.39970 0.75000 0.23578
 13 Cl2   0.29215 0.25000 0.49073
 14 Cl2   0.20785 0.25000 0.99073
 15 Cl2   0.70785 0.75000 0.50927
 16 Cl2   0.79215 0.75000 0.00927
 17 Cl3   0.39526 0.39862 0.26574
 18 Cl3   0.10474 0.10138 0.76574
 19 Cl3   0.60474 0.89862 0.73426
 20 Cl3   0.89526 0.60138 0.23426
 21 Cl3   0.60474 0.60138 0.73426
 22 Cl3   0.89526 0.89862 0.23426
 23 Cl3   0.39526 0.10138 0.26574
 24 Cl3   0.10474 0.39862 0.76574
 25 Cl4   0.77838 0.40479 0.49474
 26 Cl4   0.72162 0.09521 0.99474
 27 Cl4   0.22162 0.90479 0.50526
 28 Cl4   0.27838 0.59521 0.00526
 29 Cl4   0.22162 0.59521 0.50526
 30 Cl4   0.27838 0.90479 0.00526
 31 Cl4   0.77838 0.09521 0.49474
 32 Cl4   0.72162 0.40479 0.99474
```

| Site | Atoms in the cell | Neighbours (within 1.2 times either atom's nearest, as they are or scaled by covalent radii, with no atom but hydrogen between; a cation among anions lists only those) |
| --- | --- | --- |
| B1 | 4 | 3 Cl at 1.82–1.83 Å |
| P1 | 4 | 3 Cl at 1.99 Å |
| Cl1 | 4 | 1 P at 1.99 Å |
| Cl2 | 4 | 1 B at 1.83 Å |
| Cl3 | 8 | 1 B at 1.82 Å |
| Cl4 | 8 | 1 P at 1.99 Å |

The main run is in r²SCAN, on a 4×3×2 mesh of k-points. Its settings, its last cycles and its gradients are:

```
ENCUT = 600
LASPH = True
EDIFF = 6.4e-06
ISMEAR = 0
SIGMA = 0.03
METAGGA = R2SCAN
LEFG = True

       N       E                     dE             d eps       ncg     rms          rms(c)
DAV:   6    -0.241549697250E+03   -0.59860E-04   -0.52307E-04  4200   0.701E-02    0.389E-02
DAV:   7    -0.241549699300E+03   -0.20500E-05   -0.76645E-05  3784   0.295E-02    0.225E-02
DAV:   8    -0.241549695935E+03    0.33646E-05   -0.11208E-05  2216   0.106E-02
   1 F= -.24154970E+03 E0= -.24154970E+03  d E =-.150468E-14

Electric field gradients (V/A^2)
---------------------------------------------------------------------
 ion       V_xx      V_yy      V_zz      V_xy      V_xz      V_yz
---------------------------------------------------------------------
   1      -0.975    -1.607     2.582     0.000     0.798    -0.000
   2      -0.975    -1.607     2.582     0.000    -0.798     0.000
   3      -0.975    -1.607     2.582    -0.000     0.798     0.000
   4      -0.975    -1.607     2.582    -0.000    -0.798     0.000
   5      38.380    49.713   -88.094     0.000   -42.343    -0.000
   6      38.380    49.713   -88.094     0.000    42.343     0.000
   7      38.380    49.713   -88.094     0.000   -42.343    -0.000
   8      38.380    49.713   -88.094    -0.000    42.343     0.000
   9     121.520  -143.352    21.832    -0.000  -213.149     0.000
  10     121.520  -143.352    21.832    -0.000   213.149    -0.000
  11     121.520  -143.352    21.832     0.000  -213.149    -0.000
  12     121.520  -143.352    21.832    -0.000   213.149    -0.000
  13     131.803  -130.233    -1.570    -0.000  -136.589    -0.000
  14     131.803  -130.233    -1.570    -0.000   136.589    -0.000
  15     131.803  -130.233    -1.570     0.000  -136.589     0.000
  16     131.803  -130.233    -1.570     0.000   136.589     0.000
  17     -28.185   113.938   -85.753  -154.177    30.779   -36.554
  18     -28.185   113.938   -85.753   154.177   -30.779   -36.554
  19     -28.185   113.938   -85.753   154.177    30.779    36.554
  20     -28.185   113.938   -85.753  -154.177   -30.779    36.554
  21     -28.185   113.938   -85.753  -154.177    30.779   -36.554
  22     -28.185   113.938   -85.753   154.177   -30.779   -36.554
  23     -28.185   113.938   -85.753   154.177    30.779    36.554
  24     -28.185   113.938   -85.753  -154.177   -30.779    36.554
  25     -12.693   142.770  -130.077   192.209    46.209    73.381
  26     -12.693   142.770  -130.077  -192.209   -46.209    73.381
  27     -12.693   142.770  -130.077  -192.209    46.209   -73.381
  28     -12.693   142.770  -130.077   192.209   -46.209   -73.381
  29     -12.693   142.770  -130.077   192.209    46.209    73.381
  30     -12.693   142.770  -130.077  -192.209   -46.209    73.381
  31     -12.693   142.770  -130.077  -192.209    46.209   -73.381
  32     -12.693   142.770  -130.077   192.209   -46.209   -73.381
```

For an error bar it is repeated in LAK, on a 4×3×2 mesh of k-points. Its settings, its last cycles and its gradients are:

```
ENCUT = 600
LASPH = True
EDIFF = 6.4e-06
ISMEAR = 0
SIGMA = 0.03
METAGGA = LAK
LEFG = True

       N       E                     dE             d eps       ncg     rms          rms(c)
DAV:   7    -0.598685733866E+02   -0.74767E-04   -0.70032E-04  3776   0.957E-02    0.124E-01
DAV:   8    -0.598685755383E+02   -0.21516E-05   -0.75981E-05  3824   0.326E-02    0.670E-02
DAV:   9    -0.598685760729E+02   -0.53465E-06   -0.68044E-06  2256   0.100E-02
   1 F= -.59868576E+02 E0= -.59868576E+02  d E =-.136444E-17

Electric field gradients (V/A^2)
---------------------------------------------------------------------
 ion       V_xx      V_yy      V_zz      V_xy      V_xz      V_yz
---------------------------------------------------------------------
   1      -0.867    -1.459     2.327     0.000     0.700    -0.000
   2      -0.867    -1.459     2.327     0.000    -0.700     0.000
   3      -0.867    -1.459     2.327    -0.000     0.700     0.000
   4      -0.867    -1.459     2.327    -0.000    -0.700     0.000
   5      39.050    50.445   -89.495     0.000   -42.942    -0.000
   6      39.050    50.445   -89.495     0.000    42.942     0.000
   7      39.050    50.445   -89.495    -0.000   -42.942    -0.000
   8      39.050    50.445   -89.495    -0.000    42.942     0.000
   9     121.656  -143.626    21.970     0.000  -214.244     0.000
  10     121.656  -143.626    21.970    -0.000   214.244    -0.000
  11     121.656  -143.626    21.970     0.000  -214.244    -0.000
  12     121.656  -143.626    21.970    -0.000   214.244    -0.000
  13     132.171  -127.979    -4.192     0.000  -135.665    -0.000
  14     132.171  -127.979    -4.192     0.000   135.665     0.000
  15     132.171  -127.979    -4.192     0.000  -135.665    -0.000
  16     132.171  -127.979    -4.192     0.000   135.665     0.000
  17     -27.174   113.942   -86.768  -152.564    29.161   -35.631
  18     -27.174   113.942   -86.768   152.564   -29.161   -35.631
  19     -27.174   113.942   -86.768   152.564    29.161    35.631
  20     -27.174   113.942   -86.768  -152.564   -29.161    35.631
  21     -27.174   113.942   -86.768  -152.564    29.161   -35.631
  22     -27.174   113.942   -86.768   152.564   -29.161   -35.631
  23     -27.174   113.942   -86.768   152.564    29.161    35.631
  24     -27.174   113.942   -86.768  -152.564   -29.161    35.631
  25     -12.512   143.148  -130.636   192.963    46.618    73.912
  26     -12.512   143.148  -130.636  -192.963   -46.618    73.912
  27     -12.512   143.148  -130.636  -192.963    46.618   -73.912
  28     -12.512   143.148  -130.636   192.963   -46.618   -73.912
  29     -12.512   143.148  -130.636   192.963    46.618    73.912
  30     -12.512   143.148  -130.636  -192.963   -46.618    73.912
  31     -12.512   143.148  -130.636  -192.963    46.618   -73.912
  32     -12.512   143.148  -130.636   192.963   -46.618   -73.912
```

At Cl1, atom 9 of the table, the tensor's principal values are -143.35, -147.22 and 290.58 V/Å². As 1 V/Å² is 10²⁰ V/m², Vzz = 29.058×10²¹ V/m², and η = |-14.335 − (-14.722)|/29.058 = 0.01. Its coupling is C_Q = eQVzz/h = 0.02418 × (-81.7) × (29.058) = -57.403 MHz.

| Site | Atoms | Vzz (10²¹ V/m²) | η |
| --- | --- | --- | --- |
| B1 | 4 | +0.275 ± 0.028 | 0.17 ± 0.01 |
| P1 | 4 | -10.096 ± 0.156 | 0.02 ± <0.01 |
| Cl1 | 4 | +29.058 ± 0.120 | 0.01 ± <0.01 |
| Cl2 | 4 | +21.712 ± 0.129 | 0.20 ± 0.01 |
| Cl3 | 8 | +21.999 ± 0.166 | 0.16 ± 0.01 |
| Cl4 | 8 | +29.024 ± 0.122 | 0.03 ± <0.01 |

| Site | Nucleus | C_Q (MHz) | Lines with no applied or hyperfine field (MHz) |
| --- | --- | --- | --- |
| B1 | ¹¹B | +0.270 ± 0.027 | 0.136 |
| Cl1 | ³⁵Cl | -57.4 ± 0.2 | 28.7 |
| Cl2 | ³⁵Cl | -42.9 ± 0.3 | 21.6 |
| Cl3 | ³⁵Cl | -43.5 ± 0.3 | 21.8 |
| Cl4 | ³⁵Cl | -57.3 ± 0.2 | 28.7 |

### CoCl2, a competing phase

Within 0.02 Å its space group is P-3m1, and its cell of 3 atoms has these vectors in Å, which fix x, y and z: a₁ = (3.5287, 0.0000, 0.0000); a₂ = (-1.7644, 3.0560, 0.0000); a₃ = (0.0000, 0.0000, 5.6982). Each atom's number in VASP's tables for this cell (a supercell has its own), its site and its fractional coordinates are:

```
  1 Cl1   0.33333 0.66667 0.76789
  2 Cl1   0.66667 0.33333 0.23211
  3 Co1   0.00000 0.00000 0.00000
```

| Site | Atoms in the cell | Neighbours (within 1.2 times either atom's nearest, as they are or scaled by covalent radii, with no atom but hydrogen between; a cation among anions lists only those) |
| --- | --- | --- |
| Cl1 | 2 | 3 Co at 2.43 Å |
| Co1 | 1 | 6 Cl at 2.43 Å |

The main run is in r²SCAN+U, on a 8×8×4 mesh of k-points. Its settings, its last cycles and its gradients are:

```
ENCUT = 600
LASPH = True
EDIFF = 6e-07
ISMEAR = 0
SIGMA = 0.03
ISPIN = 2
LDAU = True
LDAUL = -1 2
LDAUU = 0.0 2.7
METAGGA = R2SCAN
LEFG = True
LHYPERFINE = True
NGYROMAG = 1 1

       N       E                     dE             d eps       ncg     rms          rms(c)
DAV:  20    -0.285416617985E+02   -0.10703E-04   -0.10581E-05  5880   0.930E-02    0.325E-03
DAV:  21    -0.285416611418E+02    0.65664E-06   -0.84663E-07  4336   0.330E-02    0.202E-03
DAV:  22    -0.285416614290E+02   -0.28719E-06   -0.17059E-07  3480   0.138E-02
   1 F= -.28541661E+02 E0= -.28541661E+02  d E =-.814219E-20  mag=     3.0000

Electric field gradients (V/A^2)
---------------------------------------------------------------------
 ion       V_xx      V_yy      V_zz      V_xy      V_xz      V_yz
---------------------------------------------------------------------
   1      10.743    10.742   -21.485    -0.001    -0.000    -0.000
   2      10.743    10.742   -21.485    -0.001    -0.000    -0.000
   3     -42.141   -42.136    84.277     0.005     0.000     0.000
```

For an error bar it is repeated in LAK+U, on a 8×8×4 mesh of k-points. Its settings, its last cycles and its gradients are:

```
ENCUT = 600
LASPH = True
EDIFF = 6e-07
ISMEAR = 0
SIGMA = 0.03
ISPIN = 2
LDAU = True
LDAUL = -1 2
LDAUU = 0.0 2.7
METAGGA = LAK
LEFG = True
LHYPERFINE = True
NGYROMAG = 1 1

       N       E                     dE             d eps       ncg     rms          rms(c)
DAV:  20     0.336141685802E+01   -0.13136E-04   -0.70187E-06  6120   0.790E-02    0.271E-03
DAV:  21     0.336141304734E+01   -0.38107E-05   -0.96649E-07  4296   0.265E-02    0.102E-03
DAV:  22     0.336141270219E+01   -0.34515E-06   -0.32778E-07  3936   0.182E-02
   1 F= 0.33614127E+01 E0= 0.33614127E+01  d E =-.642740E-14  mag=     3.0000

Electric field gradients (V/A^2)
---------------------------------------------------------------------
 ion       V_xx      V_yy      V_zz      V_xy      V_xz      V_yz
---------------------------------------------------------------------
   1      10.107    10.107   -20.214    -0.000    -0.000    -0.000
   2      10.107    10.107   -20.214    -0.000    -0.000    -0.000
   3     -40.957   -40.952    81.909     0.005     0.000     0.000
```

In r²SCAN, every nucleus was given a gyromagnetic ratio of 1 MHz/T, so a coupling in MHz, times half of the cell's moment of 3.000 μB, is a field in tesla.

```
Fermi contact (isotropic) hyperfine coupling parameter (MHz)
 -------------------------------------------------------------
  ion      A_pw      A_1PS     A_1AE     A_1c      A_tot
 -------------------------------------------------------------
   1      -0.188    -0.177     6.131    -0.235     6.120
   2      -0.188    -0.177     6.131    -0.235     6.120
   3      31.789    31.794    32.289   -49.358    32.284

Dipolar hyperfine coupling parameters (MHz)
 ---------------------------------------------------------------------
  ion      A_xx      A_yy      A_zz      A_xy      A_xz      A_yz
 ---------------------------------------------------------------------
   1      -0.135    -0.135     0.269     0.000    -0.000     0.000
   2      -0.135    -0.135     0.269     0.000    -0.000     0.000
   3      -2.085    -2.085     4.169    -0.000    -0.000    -0.000
```

In LAK, every nucleus was given a gyromagnetic ratio of 1 MHz/T, so a coupling in MHz, times half of the cell's moment of 3.000 μB, is a field in tesla.

```
Fermi contact (isotropic) hyperfine coupling parameter (MHz)
 -------------------------------------------------------------
  ion      A_pw      A_1PS     A_1AE     A_1c      A_tot
 -------------------------------------------------------------
   1      -0.188    -0.184     6.894    -0.248     6.890
   2      -0.188    -0.184     6.894    -0.248     6.890
   3      32.527    32.495    30.839   -50.437    30.871

Dipolar hyperfine coupling parameters (MHz)
 ---------------------------------------------------------------------
  ion      A_xx      A_yy      A_zz      A_xy      A_xz      A_yz
 ---------------------------------------------------------------------
   1      -0.090    -0.090     0.180    -0.000    -0.000    -0.000
   2      -0.090    -0.090     0.180    -0.000    -0.000    -0.000
   3      -2.020    -2.020     4.040    -0.000    -0.000    -0.000
```

At Co1, atom 3 of the table, the tensor's principal values are -42.13, -42.14 and 84.28 V/Å². As 1 V/Å² is 10²⁰ V/m², Vzz = 8.428×10²¹ V/m², and η = |-4.213 − (-4.214)|/8.428 = 0.00. Its coupling is C_Q = eQVzz/h = 0.02418 × (420) × (8.428) = 85.588 MHz.

| Site | Atoms | Vzz (10²¹ V/m²) | η |
| --- | --- | --- | --- |
| Cl1 | 2 | -2.148 ± 0.127 | 0.00 ± <0.01 |
| Co1 | 1 | +8.428 ± 0.237 | 0.00 ± <0.01 |

| Site | Nucleus | C_Q (MHz) | Lines with no applied or hyperfine field (MHz) |
| --- | --- | --- | --- |
| Cl1 | ³⁵Cl | +4.24 ± 0.25 | 2.12 |
| Co1 | ⁵⁹Co | +85.6 ± 2.4 | 6.1, 12.2, 18.3 |

A contact field is the valence coupling A_tot and the core's A_1c together. The table's values are r²SCAN's, but for its last column. At Co1 the field is (32.284 + (-49.358)) × 1.500 = -25.61 T. A negative field opposes the cell's net magnetic moment. Moments are those inside a sphere round each atom.

| Site | Moment (μB) | Valence part (T) | Core part (T) | Contact field (T) | Largest dipolar part (T) | Contact field in LAK (T) |
| --- | --- | --- | --- | --- | --- | --- |
| Cl1 | +0.105 | +9.18 | -0.35 | +8.83 ± 1.14 | +0.40 | +9.96 |
| Co1 | +2.690 | +48.43 | -74.04 | -25.61 ± 3.74 | +6.25 | -29.35 |

### BCl3, a competing phase

Within 0.02 Å its space group is P63/m, and its cell of 8 atoms has these vectors in Å, which fix x, y and z: a₁ = (5.9982, 0.0000, 0.0000); a₂ = (-2.9991, 5.1946, 0.0000); a₃ = (0.0000, 0.0000, 6.3580). Each atom's number in VASP's tables for this cell (a supercell has its own), its site and its fractional coordinates are:

```
  1 B1    0.33333 0.66667 0.75000
  2 B1    0.66667 0.33333 0.25000
  3 Cl1   0.05189 0.36874 0.75000
  4 Cl1   0.68315 0.05189 0.25000
  5 Cl1   0.36874 0.31686 0.25000
  6 Cl1   0.63126 0.68315 0.75000
  7 Cl1   0.31686 0.94812 0.75000
  8 Cl1   0.94812 0.63126 0.25000
```

| Site | Atoms in the cell | Neighbours (within 1.2 times either atom's nearest, as they are or scaled by covalent radii, with no atom but hydrogen between; a cation among anions lists only those) |
| --- | --- | --- |
| B1 | 2 | 3 Cl at 1.74 Å |
| Cl1 | 6 | 1 B at 1.74 Å |

The main run is in r²SCAN, on a 5×5×4 mesh of k-points. Its settings, its last cycles and its gradients are:

```
ENCUT = 600
LASPH = True
EDIFF = 1.6e-06
ISMEAR = 0
SIGMA = 0.03
METAGGA = R2SCAN
LEFG = True

       N       E                     dE             d eps       ncg     rms          rms(c)
DAV:   5    -0.598342905197E+02   -0.39904E-05   -0.39800E-05  1352   0.445E-02    0.327E-02
DAV:   6    -0.598342905532E+02   -0.33468E-07   -0.30531E-05  1264   0.296E-02    0.800E-03
DAV:   7    -0.598342908372E+02   -0.28404E-06   -0.18871E-06   832   0.126E-02
   1 F= -.59834291E+02 E0= -.59834291E+02  d E =-.321780E-13

Electric field gradients (V/A^2)
---------------------------------------------------------------------
 ion       V_xx      V_yy      V_zz      V_xy      V_xz      V_yz
---------------------------------------------------------------------
   1     -12.856   -12.852    25.708     0.003     0.000     0.000
   2     -12.855   -12.852    25.708     0.002    -0.000    -0.001
   3     -81.610   124.535   -42.925   146.343    -0.000    -0.000
   4     -53.737    96.661   -42.924  -162.438    -0.000     0.000
   5     199.738  -156.811   -42.926    16.092     0.000    -0.000
   6     199.738  -156.812   -42.927    16.092    -0.000    -0.000
   7     -53.737    96.662   -42.924  -162.438    -0.000    -0.000
   8     -81.610   124.535   -42.925   146.343    -0.000     0.000
```

For an error bar it is repeated in LAK, on a 5×5×4 mesh of k-points. Its settings, its last cycles and its gradients are:

```
ENCUT = 600
LASPH = True
EDIFF = 1.6e-06
ISMEAR = 0
SIGMA = 0.03
METAGGA = LAK
LEFG = True

       N       E                     dE             d eps       ncg     rms          rms(c)
DAV:   6    -0.194556940371E+02   -0.23145E-04   -0.41531E-05  1288   0.543E-02    0.209E-02
DAV:   7    -0.194557051724E+02   -0.11135E-04   -0.16418E-05  1200   0.250E-02    0.350E-03
DAV:   8    -0.194557039467E+02    0.12257E-05   -0.11462E-06   816   0.857E-03
   1 F= -.19455704E+02 E0= -.19455704E+02  d E =-.364085E-23

Electric field gradients (V/A^2)
---------------------------------------------------------------------
 ion       V_xx      V_yy      V_zz      V_xy      V_xz      V_yz
---------------------------------------------------------------------
   1     -13.048   -13.045    26.093     0.003     0.000     0.000
   2     -13.048   -13.045    26.093     0.002    -0.000    -0.001
   3     -79.590   124.038   -44.447   144.669    -0.000    -0.000
   4     -52.156    96.603   -44.447  -160.511    -0.000     0.000
   5     198.420  -153.971   -44.449    15.839     0.000    -0.000
   6     198.421  -153.972   -44.449    15.839    -0.000    -0.000
   7     -52.156    96.603   -44.447  -160.511    -0.000    -0.000
   8     -79.590   124.038   -44.448   144.669    -0.000     0.000
```

At Cl1, atom 3 of the table, the tensor's principal values are -42.93, -157.54 and 200.46 V/Å². As 1 V/Å² is 10²⁰ V/m², Vzz = 20.046×10²¹ V/m², and η = |-4.293 − (-15.754)|/20.046 = 0.57. Its coupling is C_Q = eQVzz/h = 0.02418 × (-81.7) × (20.046) = -39.601 MHz.

| Site | Atoms | Vzz (10²¹ V/m²) | η |
| --- | --- | --- | --- |
| B1 | 2 | +2.571 ± 0.038 | 0.00 ± <0.01 |
| Cl1 | 6 | +20.046 ± 0.133 | 0.57 ± 0.02 |

| Site | Nucleus | C_Q (MHz) | Lines with no applied or hyperfine field (MHz) |
| --- | --- | --- | --- |
| B1 | ¹¹B | +2.52 ± 0.04 | 1.26 |
| Cl1 | ³⁵Cl | -39.6 ± 0.3 | 20.9 |

### Pictures

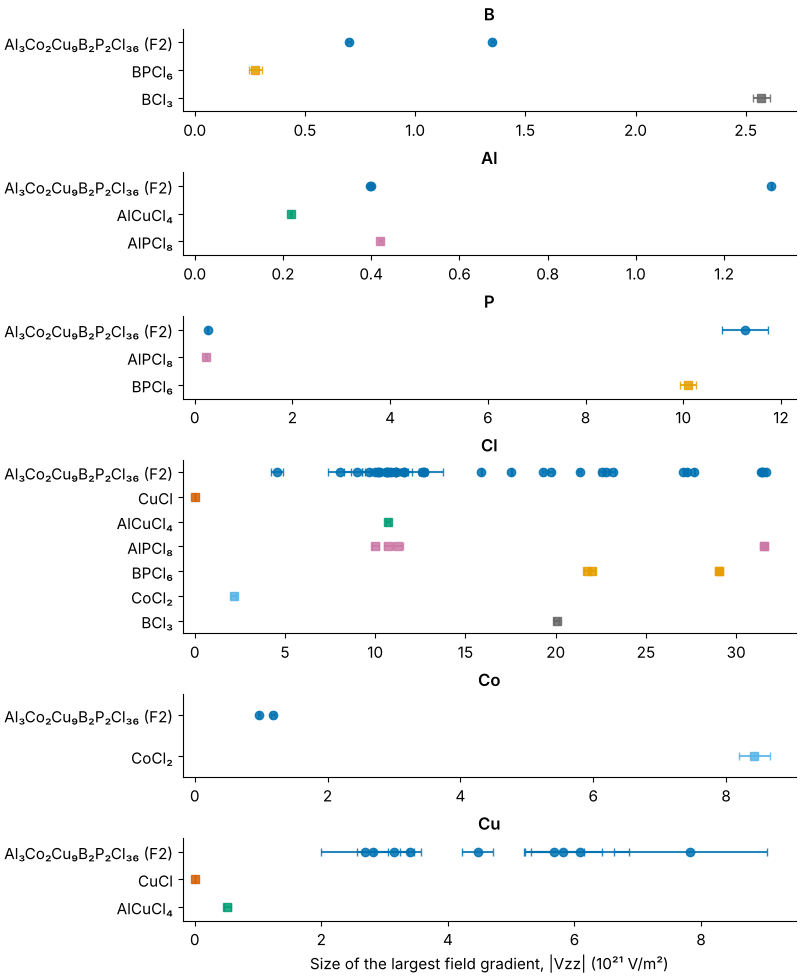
The size of the largest principal field gradient, |Vzz|, at each site of Al3Co2Cu9B2P2Cl36 (F2), as circles, and of its competing phases, as squares, in VASP's r²SCAN+U. A bar is the change to LAK. Each element has its own scale.

### Wall times

Each is the whole time from the start to the converged result. Like runs can differ several times over from one machine to another.

```
VASP, r²SCAN+U, field gradients, Al3Co2Cu9B2P2Cl36 (F2-1), 54 atoms, 600 eV, 3×3×3 k-points: 35.3 min on 60 virtual CPU cores (AMD EPYC)
VASP, LAK+U, field gradients, Al3Co2Cu9B2P2Cl36 (F2-1), 54 atoms, 600 eV, 3×3×3 k-points: 28.4 min on 60 virtual CPU cores (AMD EPYC)
VASP, r²SCAN+U, field gradients and hyperfine couplings with parallel spins, Al3Co2Cu9B2P2Cl36 (F2-1), 54 atoms, 600 eV, 3×3×3 k-points: 40.9 min on 60 virtual CPU cores (AMD EPYC)
VASP, LAK+U, field gradients and hyperfine couplings with parallel spins, Al3Co2Cu9B2P2Cl36 (F2-1), 54 atoms, 600 eV, 3×3×3 k-points: 58.9 min on 60 virtual CPU cores (Intel(R) Xeon(R) Processor)
VASP, r²SCAN, field gradients, CuCl, 2 atoms, 600 eV, 8×8×8 k-points: 0.25 min on 16 virtual CPU cores (AMD EPYC)
VASP, LAK, field gradients, CuCl, 2 atoms, 600 eV, 8×8×8 k-points: 0.33 min on 16 virtual CPU cores (AMD EPYC)
VASP, r²SCAN, field gradients, AlCuCl4, 12 atoms, 600 eV, 5×5×3 k-points: 1.5 min on 16 virtual CPU cores (AMD EPYC)
VASP, LAK, field gradients, AlCuCl4, 12 atoms, 600 eV, 5×5×3 k-points: 1.4 min on 16 virtual CPU cores (AMD EPYC)
VASP, r²SCAN, field gradients, AlPCl8, 40 atoms, 600 eV, 4×2×2 k-points: 15.2 min on 16 virtual CPU cores (AMD EPYC)
VASP, LAK, field gradients, AlPCl8, 40 atoms, 600 eV, 4×2×2 k-points: 8.2 min on 16 virtual CPU cores (AMD EPYC)
VASP, r²SCAN, field gradients, BPCl6, 32 atoms, 600 eV, 4×3×2 k-points: 4.2 min on 16 virtual CPU cores (AMD EPYC)
VASP, LAK, field gradients, BPCl6, 32 atoms, 600 eV, 4×3×2 k-points: 5.2 min on 16 virtual CPU cores (AMD EPYC)
VASP, r²SCAN+U, field gradients and hyperfine couplings with parallel spins, CoCl2, 3 atoms, 600 eV, 8×8×4 k-points: 1.6 min on 16 virtual CPU cores (AMD EPYC)
VASP, LAK+U, field gradients and hyperfine couplings with parallel spins, CoCl2, 3 atoms, 600 eV, 8×8×4 k-points: 1.7 min on 16 virtual CPU cores (AMD EPYC)
VASP, r²SCAN, field gradients, BCl3, 8 atoms, 600 eV, 5×5×4 k-points: 0.38 min on 16 virtual CPU cores (Intel(R) Xeon(R) Processor)
VASP, LAK, field gradients, BCl3, 8 atoms, 600 eV, 5×5×4 k-points: 0.43 min on 16 virtual CPU cores (AMD EPYC)
```

Further known sources of error: the PAW files or their frozen cores.

## Valence photoemission of Al3Co2Cu9B2P2Cl36, polymorph F2

An X-ray ejects a valence electron from close to a nucleus, where its orbital is much as in the free atom. So the spectrum is the density of filled states, with each element's s, p, d and f parts weighted by that atomic shell's cross-section: I(E) = Σ (σ/s) × D(E), with s the share that is explained below. The weights fall at different rates as the photons harden, so two photon energies tell the orbitals apart.

The states are from r²SCAN+U, at a cutoff of 500 eV, on the structure that r²SCAN+rVV10 relaxed, and are repeated in LAK, a meta-GGA of another design, for an error bar. Their energies are Kohn–Sham levels, which put localised bands at too small a binding energy. Spin–orbit splitting, satellites, lifetimes and the angle of emission are left out. Spectra are broadened to 0.6 eV at half height.

A cross-section is for a whole electron, while D(E) counts only the part of each state that lies inside the atoms' spheres. So each cross-section is divided by the share of the free atom's orbital that lies inside the same sphere. That is rough where the share is small, as for a cation's empty outer shells.

Nothing bound by more than 34 eV is shown.

Ordering of polymorph F2: F2-1, P1, 54 atoms, standing for orderings with 100% of the polymorph's weight at 300 K.

Spins in F2-1 are collinear and opposed, the lowest order found in this cell; in CoCl2 are parallel (ferromagnetic), as relaxed, which need not be the lowest order. The atoms of F2-1 stay where they were relaxed with parallel spins, and ± leaves out relaxing them again. U − J is 2.7 eV on Co (set by HSE06's moment), in r²SCAN and LAK alike. The orbitals' filling isn't controlled, so a shell that can be filled in several ways need not be in the lowest, or in the same one in every run.

For reference, CuCl, AlCuCl4, AlPCl8, BPCl6, CoCl2 and BCl3 are relaxed in the same way and put through the same calculation. They made up the lowest mixture of competing phases at 0 K in the learned potential of the structure search. DFT may favour another mixture, so a sample that split could hold other phases, with other spectra.

The cross-sections are calculated for free atoms in their ground configurations, in the Hartree–Fock–Slater model, without relativity. For each electron of a shell l they are σ = (4π²αω/3)[l R(l − 1)² + (l + 1) R(l + 1)²]/(2l + 1), with R the radial dipole integral to the continuum. Each orbital is given the cross-section of the element's outermost shell of that kind. Where the filled s or p shell beneath is in the valence too, states within 6 eV of that deep band's peak are given the deep shell's cross-section instead. A d or f part with no such shell in the valence is mostly the neighbours' tails, and gets no weight.

| Shell | Level in the free atom (eV) | Barns per electron at 1.5 keV | Barns per electron at 6 keV | Radius set for the sphere (Å) | Share inside it |
| --- | --- | --- | --- | --- | --- |
| B 2s | -12.6 | 146 | 2.13 | 0.85 | 0.422 |
| B 2p | -6.7 | 2.68 | 0.00998 | 0.85 | 0.358 |
| Al 3s | -10.1 | 357 | 10.2 | 1.21 | 0.498 |
| Al 3p | -4.9 | 43.9 | 0.338 | 1.21 | 0.254 |
| P 3s | -17.1 | 743 | 24.1 | 1.1 | 0.687 |
| P 3p | -8.4 | 162 | 1.45 | 1.1 | 0.496 |
| Cl 3s | -24.7 | 1230 | 44.4 | 1.1 | 0.851 |
| Cl 3p | -12.3 | 378 | 3.89 | 1.1 | 0.719 |
| Co 4s | -7.7 | 350 | 17.8 | 1.26 | 0.376 |
| Co 3d | -14.2 | 506 | 2.09 | 1.26 | 0.975 |
| Cu 4s | -6.9 | 288 | 15.4 | 1.32 | 0.382 |
| Cu 4p | -3.4 | 62.2 | 1.28 | 1.32 | 0.0978 |
| Cu 3d | -10.2 | 784 | 3.57 | 1.32 | 0.975 |
| Co 4p | -3.7 | 93.3 | 1.74 | 1.26 | 0.116 |

### Al3Co2Cu9B2P2Cl36, polymorph F2, ordering F2-1

In r²SCAN+U, on a 3×3×3 mesh, the highest filled level is at 2.6612 eV. The settings and the last cycles are below, and then, as a sample of VASP's projections, those of the highest filled band of spin up at the first k-point. The atoms are 2 B, 3 Al, 2 P, 36 Cl, 2 Co, 9 Cu, in that order.

```
ENCUT = 500
ISMEAR = 0
SIGMA = 0.03
ISPIN = 2
LDAU = True
LDAUL = -1 -1 -1 -1 2 -1
LDAUU = 0.0 0.0 0.0 0.0 2.7 0.0
METAGGA = R2SCAN
LORBIT = 1
RWIGS = 0.85 1.21 1.1 1.1 1.26 1.32

       N       E                     dE             d eps       ncg     rms          rms(c)
DAV:  23    -0.448385143675E+03   -0.61256E-04   -0.81135E-05 12105   0.133E-01    0.273E-02
DAV:  24    -0.448385185269E+03   -0.41594E-04   -0.12221E-04 12180   0.107E-01
   1 F= -.44838519E+03 E0= -.44838519E+03  d E =-.805426E-13  mag=    -0.0001

band   205 # energy    2.66089029 # occ.  1.00000000
ion      s     py     pz     px    dxy    dyz    dz2    dxz  x2-y2  fy3x2   fxyz   fyz2    fz3   fxz2   fzx2    fx3    tot
    1  0.000  0.000  0.000  0.000  0.000  0.000  0.000  0.000  0.000  0.000  0.000  0.000  0.000  0.000  0.000  0.000  0.000
    2  0.000  0.000  0.000  0.000  0.000  0.000  0.000  0.000  0.000  0.000  0.000  0.000  0.000  0.000  0.000  0.000  0.000
    3  0.001  0.001  0.000  0.000  0.000  0.000  0.000  0.000  0.000  0.000  0.000  0.000  0.000  0.000  0.000  0.000  0.002
    4  0.000  0.000  0.000  0.000  0.000  0.000  0.000  0.000  0.000  0.000  0.000  0.000  0.000  0.000  0.000  0.000  0.000
    5  0.000  0.000  0.000  0.000  0.000  0.000  0.000  0.000  0.000  0.000  0.000  0.000  0.000  0.000  0.000  0.000  0.001
    6  0.000  0.000  0.000  0.000  0.000  0.000  0.000  0.000  0.000  0.000  0.000  0.000  0.000  0.000  0.000  0.000  0.000
    7  0.000  0.000  0.000  0.000  0.000  0.000  0.000  0.000  0.000  0.000  0.000  0.000  0.000  0.000  0.000  0.000  0.000
    8  0.000  0.000  0.000  0.000  0.000  0.000  0.000  0.000  0.000  0.000  0.000  0.000  0.000  0.000  0.000  0.000  0.000
    9  0.000  0.000  0.000  0.000  0.000  0.000  0.000  0.000  0.000  0.000  0.000  0.000  0.000  0.000  0.000  0.000  0.000
   10  0.000  0.000  0.000  0.000  0.000  0.000  0.000  0.000  0.000  0.000  0.000  0.000  0.000  0.000  0.000  0.000  0.000
   11  0.000  0.000  0.000  0.000  0.000  0.000  0.000  0.000  0.000  0.000  0.000  0.000  0.000  0.000  0.000  0.000  0.000
   12  0.001  0.006  0.005  0.001  0.000  0.001  0.000  0.000  0.000  0.000  0.000  0.000  0.000  0.000  0.000  0.000  0.015
   13  0.000  0.003  0.000  0.001  0.000  0.000  0.000  0.000  0.000  0.000  0.000  0.000  0.000  0.000  0.000  0.000  0.004
   14  0.000  0.000  0.000  0.000  0.000  0.000  0.000  0.000  0.000  0.000  0.000  0.000  0.000  0.000  0.000  0.000  0.000
   15  0.000  0.000  0.000  0.000  0.000  0.000  0.000  0.000  0.000  0.000  0.000  0.000  0.000  0.000  0.000  0.000  0.000
   16  0.000  0.000  0.000  0.000  0.000  0.000  0.000  0.000  0.000  0.000  0.000  0.000  0.000  0.000  0.000  0.000  0.000
   17  0.000  0.000  0.000  0.000  0.000  0.000  0.000  0.000  0.000  0.000  0.000  0.000  0.000  0.000  0.000  0.000  0.000
   18  0.000  0.000  0.000  0.000  0.000  0.000  0.000  0.000  0.000  0.000  0.000  0.000  0.000  0.000  0.000  0.000  0.000
   19  0.000  0.006  0.000  0.001  0.001  0.000  0.000  0.000  0.000  0.000  0.000  0.000  0.000  0.000  0.000  0.000  0.008
   20  0.000  0.000  0.000  0.000  0.000  0.000  0.000  0.000  0.000  0.000  0.000  0.000  0.000  0.000  0.000  0.000  0.000
   21  0.000  0.000  0.000  0.000  0.000  0.000  0.000  0.000  0.000  0.000  0.000  0.000  0.000  0.000  0.000  0.000  0.000
   22  0.000  0.000  0.000  0.000  0.000  0.000  0.000  0.000  0.000  0.000  0.000  0.000  0.000  0.000  0.000  0.000  0.000
   23  0.000  0.000  0.000  0.000  0.000  0.000  0.000  0.000  0.000  0.000  0.000  0.000  0.000  0.000  0.000  0.000  0.001
   24  0.000  0.000  0.000  0.000  0.000  0.000  0.000  0.000  0.000  0.000  0.000  0.000  0.000  0.000  0.000  0.000  0.000
   25  0.000  0.000  0.000  0.000  0.000  0.000  0.000  0.000  0.000  0.000  0.000  0.000  0.000  0.000  0.000  0.000  0.000
   26  0.000  0.000  0.000  0.000  0.000  0.000  0.000  0.000  0.000  0.000  0.000  0.000  0.000  0.000  0.000  0.000  0.000
   27  0.000  0.000  0.000  0.000  0.000  0.000  0.000  0.000  0.000  0.000  0.000  0.000  0.000  0.000  0.000  0.000  0.000
   28  0.000  0.000  0.000  0.000  0.000  0.000  0.000  0.000  0.000  0.000  0.000  0.000  0.000  0.000  0.000  0.000  0.000
   29  0.000  0.000  0.000  0.000  0.000  0.000  0.000  0.000  0.000  0.000  0.000  0.000  0.000  0.000  0.000  0.000  0.000
   30  0.000  0.000  0.000  0.000  0.000  0.000  0.000  0.000  0.000  0.000  0.000  0.000  0.000  0.000  0.000  0.000  0.000
   31  0.000  0.001  0.001  0.001  0.000  0.000  0.000  0.000  0.000  0.000  0.000  0.000  0.000  0.000  0.000  0.000  0.002
   32  0.000  0.000  0.000  0.000  0.000  0.000  0.000  0.000  0.000  0.000  0.000  0.000  0.000  0.000  0.000  0.000  0.000
   33  0.000  0.000  0.000  0.000  0.000  0.000  0.000  0.000  0.000  0.000  0.000  0.000  0.000  0.000  0.000  0.000  0.000
   34  0.000  0.000  0.000  0.000  0.000  0.000  0.000  0.000  0.000  0.000  0.000  0.000  0.000  0.000  0.000  0.000  0.000
   35  0.000  0.012  0.000  0.000  0.001  0.000  0.000  0.000  0.000  0.000  0.000  0.000  0.000  0.000  0.000  0.000  0.013
   36  0.000  0.004  0.001  0.002  0.000  0.000  0.000  0.000  0.000  0.000  0.000  0.000  0.000  0.000  0.000  0.000  0.007
   37  0.000  0.047  0.000  0.008  0.000  0.000  0.000  0.000  0.000  0.000  0.000  0.000  0.000  0.000  0.000  0.000  0.056
   38  0.000  0.003  0.001  0.006  0.000  0.000  0.000  0.000  0.000  0.000  0.000  0.000  0.000  0.000  0.000  0.000  0.009
   39  0.000  0.000  0.000  0.000  0.000  0.000  0.000  0.000  0.000  0.000  0.000  0.000  0.000  0.000  0.000  0.000  0.000
   40  0.000  0.000  0.000  0.000  0.000  0.000  0.000  0.000  0.000  0.000  0.000  0.000  0.000  0.000  0.000  0.000  0.000
   41  0.000  0.001  0.000  0.000  0.000  0.000  0.000  0.000  0.000  0.000  0.000  0.000  0.000  0.000  0.000  0.000  0.001
   42  0.000  0.000  0.000  0.000  0.000  0.000  0.000  0.000  0.000  0.000  0.000  0.000  0.000  0.000  0.000  0.000  0.000
   43  0.000  0.000  0.000  0.000  0.000  0.000  0.000  0.000  0.000  0.000  0.000  0.000  0.000  0.000  0.000  0.000  0.000
   44  0.000  0.000  0.000  0.000  0.000  0.000  0.000  0.000  0.000  0.000  0.000  0.000  0.000  0.000  0.000  0.000  0.000
   45  0.000  0.000  0.000  0.000  0.000  0.000  0.000  0.000  0.000  0.000  0.000  0.000  0.000  0.000  0.000  0.000  0.001
   46  0.004  0.012  0.000  0.000  0.029  0.158  0.136  0.042  0.215  0.000  0.000  0.000  0.000  0.000  0.000  0.000  0.598
   47  0.000  0.000  0.000  0.000  0.000  0.000  0.000  0.000  0.000  0.000  0.000  0.000  0.000  0.000  0.000  0.000  0.000
   48  0.000  0.000  0.000  0.000  0.000  0.000  0.000  0.000  0.000  0.000  0.000  0.000  0.000  0.000  0.000  0.000  0.000
   49  0.000  0.000  0.000  0.000  0.002  0.000  0.000  0.000  0.008  0.000  0.000  0.000  0.000  0.000  0.000  0.000  0.010
   50  0.000  0.000  0.000  0.000  0.000  0.000  0.000  0.000  0.000  0.000  0.000  0.000  0.000  0.000  0.000  0.000  0.001
   51  0.001  0.000  0.000  0.000  0.003  0.000  0.009  0.003  0.000  0.000  0.000  0.000  0.000  0.000  0.000  0.000  0.018
   52  0.000  0.000  0.000  0.000  0.000  0.000  0.001  0.000  0.005  0.000  0.000  0.000  0.000  0.000  0.000  0.000  0.006
   53  0.001  0.000  0.000  0.000  0.005  0.002  0.088  0.011  0.014  0.000  0.000  0.000  0.000  0.000  0.000  0.000  0.122
   54  0.000  0.000  0.000  0.000  0.001  0.003  0.014  0.003  0.000  0.000  0.000  0.000  0.000  0.000  0.000  0.000  0.022
tot    0.010  0.098  0.009  0.020  0.042  0.167  0.249  0.061  0.244  0.000  0.000  0.000  0.000  0.000  0.000  0.000  0.901
```

In LAK+U, on a 3×3×3 mesh, the highest filled level is at 2.8384 eV. The settings and the last cycles are below, and then, as a sample of VASP's projections, those of the highest filled band of spin up at the first k-point. The atoms are 2 B, 3 Al, 2 P, 36 Cl, 2 Co, 9 Cu, in that order.

```
ENCUT = 500
ISMEAR = 0
SIGMA = 0.03
ISPIN = 2
LDAU = True
LDAUL = -1 -1 -1 -1 2 -1
LDAUU = 0.0 0.0 0.0 0.0 2.7 0.0
METAGGA = LAK
LORBIT = 1
RWIGS = 0.85 1.21 1.1 1.1 1.26 1.32

       N       E                     dE             d eps       ncg     rms          rms(c)
DAV:  21     0.490119697406E+02   -0.68304E-04   -0.35559E-04 18390   0.169E-01    0.279E-02
DAV:  22     0.490119534583E+02   -0.16282E-04   -0.12442E-04 13455   0.106E-01
   1 F= 0.49011953E+02 E0= 0.49011953E+02  d E =-.195113E-52  mag=    -0.0000

band   205 # energy    2.83786620 # occ.  1.00000000
ion      s     py     pz     px    dxy    dyz    dz2    dxz  x2-y2  fy3x2   fxyz   fyz2    fz3   fxz2   fzx2    fx3    tot
    1  0.000  0.000  0.000  0.000  0.000  0.000  0.000  0.000  0.000  0.000  0.000  0.000  0.000  0.000  0.000  0.000  0.000
    2  0.000  0.000  0.000  0.000  0.000  0.000  0.000  0.000  0.000  0.000  0.000  0.000  0.000  0.000  0.000  0.000  0.000
    3  0.001  0.001  0.000  0.000  0.000  0.000  0.000  0.000  0.000  0.000  0.000  0.000  0.000  0.000  0.000  0.000  0.002
    4  0.000  0.000  0.000  0.000  0.000  0.000  0.000  0.000  0.000  0.000  0.000  0.000  0.000  0.000  0.000  0.000  0.000
    5  0.000  0.000  0.000  0.000  0.000  0.000  0.000  0.000  0.000  0.000  0.000  0.000  0.000  0.000  0.000  0.000  0.000
    6  0.000  0.000  0.000  0.000  0.000  0.000  0.000  0.000  0.000  0.000  0.000  0.000  0.000  0.000  0.000  0.000  0.000
    7  0.000  0.000  0.000  0.000  0.000  0.000  0.000  0.000  0.000  0.000  0.000  0.000  0.000  0.000  0.000  0.000  0.000
    8  0.000  0.000  0.000  0.000  0.000  0.000  0.000  0.000  0.000  0.000  0.000  0.000  0.000  0.000  0.000  0.000  0.000
    9  0.000  0.000  0.000  0.000  0.000  0.000  0.000  0.000  0.000  0.000  0.000  0.000  0.000  0.000  0.000  0.000  0.000
   10  0.000  0.000  0.000  0.000  0.000  0.000  0.000  0.000  0.000  0.000  0.000  0.000  0.000  0.000  0.000  0.000  0.000
   11  0.000  0.000  0.000  0.000  0.000  0.000  0.000  0.000  0.000  0.000  0.000  0.000  0.000  0.000  0.000  0.000  0.000
   12  0.001  0.006  0.004  0.001  0.000  0.001  0.000  0.000  0.000  0.000  0.000  0.000  0.000  0.000  0.000  0.000  0.013
   13  0.000  0.002  0.000  0.001  0.000  0.000  0.000  0.000  0.000  0.000  0.000  0.000  0.000  0.000  0.000  0.000  0.003
   14  0.000  0.000  0.000  0.000  0.000  0.000  0.000  0.000  0.000  0.000  0.000  0.000  0.000  0.000  0.000  0.000  0.000
   15  0.000  0.000  0.000  0.000  0.000  0.000  0.000  0.000  0.000  0.000  0.000  0.000  0.000  0.000  0.000  0.000  0.000
   16  0.000  0.000  0.000  0.000  0.000  0.000  0.000  0.000  0.000  0.000  0.000  0.000  0.000  0.000  0.000  0.000  0.000
   17  0.000  0.000  0.000  0.000  0.000  0.000  0.000  0.000  0.000  0.000  0.000  0.000  0.000  0.000  0.000  0.000  0.000
   18  0.000  0.000  0.000  0.000  0.000  0.000  0.000  0.000  0.000  0.000  0.000  0.000  0.000  0.000  0.000  0.000  0.000
   19  0.000  0.006  0.000  0.000  0.001  0.000  0.000  0.000  0.000  0.000  0.000  0.000  0.000  0.000  0.000  0.000  0.007
   20  0.000  0.000  0.000  0.000  0.000  0.000  0.000  0.000  0.000  0.000  0.000  0.000  0.000  0.000  0.000  0.000  0.000
   21  0.000  0.000  0.000  0.000  0.000  0.000  0.000  0.000  0.000  0.000  0.000  0.000  0.000  0.000  0.000  0.000  0.000
   22  0.000  0.000  0.000  0.000  0.000  0.000  0.000  0.000  0.000  0.000  0.000  0.000  0.000  0.000  0.000  0.000  0.000
   23  0.000  0.000  0.000  0.000  0.000  0.000  0.000  0.000  0.000  0.000  0.000  0.000  0.000  0.000  0.000  0.000  0.001
   24  0.000  0.000  0.000  0.000  0.000  0.000  0.000  0.000  0.000  0.000  0.000  0.000  0.000  0.000  0.000  0.000  0.000
   25  0.000  0.000  0.000  0.000  0.000  0.000  0.000  0.000  0.000  0.000  0.000  0.000  0.000  0.000  0.000  0.000  0.000
   26  0.000  0.000  0.000  0.000  0.000  0.000  0.000  0.000  0.000  0.000  0.000  0.000  0.000  0.000  0.000  0.000  0.000
   27  0.000  0.000  0.000  0.000  0.000  0.000  0.000  0.000  0.000  0.000  0.000  0.000  0.000  0.000  0.000  0.000  0.000
   28  0.000  0.000  0.000  0.000  0.000  0.000  0.000  0.000  0.000  0.000  0.000  0.000  0.000  0.000  0.000  0.000  0.000
   29  0.000  0.000  0.000  0.000  0.000  0.000  0.000  0.000  0.000  0.000  0.000  0.000  0.000  0.000  0.000  0.000  0.000
   30  0.000  0.000  0.000  0.000  0.000  0.000  0.000  0.000  0.000  0.000  0.000  0.000  0.000  0.000  0.000  0.000  0.000
   31  0.000  0.001  0.001  0.001  0.000  0.000  0.000  0.000  0.000  0.000  0.000  0.000  0.000  0.000  0.000  0.000  0.002
   32  0.000  0.000  0.000  0.000  0.000  0.000  0.000  0.000  0.000  0.000  0.000  0.000  0.000  0.000  0.000  0.000  0.000
   33  0.000  0.000  0.000  0.000  0.000  0.000  0.000  0.000  0.000  0.000  0.000  0.000  0.000  0.000  0.000  0.000  0.000
   34  0.000  0.000  0.000  0.000  0.000  0.000  0.000  0.000  0.000  0.000  0.000  0.000  0.000  0.000  0.000  0.000  0.000
   35  0.000  0.011  0.000  0.000  0.001  0.000  0.000  0.000  0.000  0.000  0.000  0.000  0.000  0.000  0.000  0.000  0.012
   36  0.000  0.004  0.001  0.001  0.000  0.000  0.000  0.000  0.000  0.000  0.000  0.000  0.000  0.000  0.000  0.000  0.006
   37  0.000  0.044  0.000  0.006  0.000  0.000  0.000  0.000  0.000  0.000  0.000  0.000  0.000  0.000  0.000  0.000  0.051
   38  0.000  0.002  0.001  0.005  0.000  0.000  0.000  0.000  0.000  0.000  0.000  0.000  0.000  0.000  0.000  0.000  0.007
   39  0.000  0.000  0.000  0.000  0.000  0.000  0.000  0.000  0.000  0.000  0.000  0.000  0.000  0.000  0.000  0.000  0.000
   40  0.000  0.000  0.000  0.000  0.000  0.000  0.000  0.000  0.000  0.000  0.000  0.000  0.000  0.000  0.000  0.000  0.000
   41  0.000  0.001  0.000  0.000  0.000  0.000  0.000  0.000  0.000  0.000  0.000  0.000  0.000  0.000  0.000  0.000  0.001
   42  0.000  0.000  0.000  0.000  0.000  0.000  0.000  0.000  0.000  0.000  0.000  0.000  0.000  0.000  0.000  0.000  0.000
   43  0.000  0.000  0.000  0.000  0.000  0.000  0.000  0.000  0.000  0.000  0.000  0.000  0.000  0.000  0.000  0.000  0.000
   44  0.000  0.000  0.000  0.000  0.000  0.000  0.000  0.000  0.000  0.000  0.000  0.000  0.000  0.000  0.000  0.000  0.000
   45  0.000  0.000  0.000  0.000  0.000  0.000  0.000  0.000  0.000  0.000  0.000  0.000  0.000  0.000  0.000  0.000  0.000
   46  0.004  0.012  0.000  0.000  0.037  0.159  0.143  0.051  0.227  0.000  0.000  0.000  0.000  0.000  0.000  0.000  0.634
   47  0.000  0.000  0.000  0.000  0.000  0.000  0.000  0.000  0.000  0.000  0.000  0.000  0.000  0.000  0.000  0.000  0.000
   48  0.000  0.000  0.000  0.000  0.000  0.000  0.000  0.000  0.000  0.000  0.000  0.000  0.000  0.000  0.000  0.000  0.000
   49  0.000  0.000  0.000  0.000  0.002  0.000  0.000  0.000  0.007  0.000  0.000  0.000  0.000  0.000  0.000  0.000  0.009
   50  0.000  0.000  0.000  0.000  0.000  0.000  0.000  0.000  0.000  0.000  0.000  0.000  0.000  0.000  0.000  0.000  0.001
   51  0.001  0.000  0.000  0.000  0.003  0.000  0.008  0.002  0.000  0.000  0.000  0.000  0.000  0.000  0.000  0.000  0.015
   52  0.000  0.000  0.000  0.000  0.000  0.000  0.001  0.000  0.004  0.000  0.000  0.000  0.000  0.000  0.000  0.000  0.005
   53  0.001  0.000  0.000  0.000  0.004  0.003  0.079  0.010  0.013  0.000  0.000  0.000  0.000  0.000  0.000  0.000  0.110
   54  0.000  0.000  0.000  0.000  0.001  0.002  0.012  0.004  0.000  0.000  0.000  0.000  0.000  0.000  0.000  0.000  0.019
tot    0.010  0.090  0.008  0.016  0.049  0.167  0.243  0.068  0.253  0.000  0.000  0.000  0.000  0.000  0.000  0.000  0.904
```

The filled states of r²SCAN+U, per eV and atom, summed from VASP's projections with a Gaussian of standard deviation 0.15 eV, and the two spectra in barns per eV and atom, are below. Rows with next to no filled states are left out.

| Binding energy (eV) | B s | B p | Al s | Al p | Al d | P s | P p | P d | Cl s | Cl p | Cl d | Co s | Co d | Cu s | Cu p | Cu d | At 1.5 keV | At 6 keV |
| --- | --- | --- | --- | --- | --- | --- | --- | --- | --- | --- | --- | --- | --- | --- | --- | --- | --- | --- |
| -0.4 | 0.000 | 0.000 | 0.000 | 0.000 | 0.000 | 0.000 | 0.000 | 0.000 | 0.000 | 0.000 | 0.000 | 0.000 | 0.000 | 0.000 | 0.000 | 0.003 | 31.1 | 0.173 |
| -0.2 | 0.000 | 0.000 | 0.000 | 0.000 | 0.000 | 0.000 | 0.000 | 0.000 | 0.000 | 0.009 | 0.000 | 0.000 | 0.000 | 0.000 | 0.001 | 0.061 | 110 | 0.605 |
| 0.0 | 0.000 | 0.000 | 0.000 | 0.000 | 0.000 | 0.000 | 0.000 | 0.000 | 0.001 | 0.038 | 0.001 | 0.000 | 0.000 | 0.001 | 0.004 | 0.270 | 259 | 1.41 |
| 0.2 | 0.000 | 0.000 | 0.000 | 0.000 | 0.000 | 0.000 | 0.000 | 0.000 | 0.001 | 0.062 | 0.003 | 0.000 | 0.002 | 0.002 | 0.005 | 0.488 | 456 | 2.44 |
| 0.4 | 0.000 | 0.000 | 0.000 | 0.001 | 0.001 | 0.000 | 0.000 | 0.000 | 0.002 | 0.091 | 0.004 | 0.000 | 0.004 | 0.002 | 0.008 | 0.818 | 646 | 3.41 |
| 0.6 | 0.000 | 0.000 | 0.001 | 0.001 | 0.001 | 0.000 | 0.000 | 0.000 | 0.002 | 0.090 | 0.005 | 0.000 | 0.005 | 0.002 | 0.008 | 0.935 | 758 | 3.96 |
| 0.8 | 0.000 | 0.000 | 0.000 | 0.001 | 0.000 | 0.001 | 0.001 | 0.000 | 0.001 | 0.067 | 0.004 | 0.000 | 0.004 | 0.002 | 0.006 | 0.934 | 776 | 4.02 |
| 1.0 | 0.000 | 0.001 | 0.000 | 0.001 | 0.000 | 0.002 | 0.002 | 0.000 | 0.001 | 0.057 | 0.004 | 0.000 | 0.003 | 0.003 | 0.005 | 0.925 | 708 | 3.67 |
| 1.2 | 0.000 | 0.000 | 0.000 | 0.000 | 0.000 | 0.002 | 0.001 | 0.000 | 0.001 | 0.040 | 0.003 | 0.000 | 0.003 | 0.004 | 0.004 | 0.644 | 568 | 2.97 |
| 1.4 | 0.000 | 0.000 | 0.000 | 0.000 | 0.000 | 0.000 | 0.000 | 0.000 | 0.000 | 0.028 | 0.002 | 0.000 | 0.004 | 0.003 | 0.002 | 0.452 | 429 | 2.25 |
| 1.6 | 0.000 | 0.000 | 0.000 | 0.000 | 0.000 | 0.000 | 0.000 | 0.000 | 0.000 | 0.027 | 0.001 | 0.000 | 0.005 | 0.003 | 0.003 | 0.363 | 346 | 1.84 |
| 1.8 | 0.000 | 0.000 | 0.000 | 0.000 | 0.000 | 0.000 | 0.000 | 0.000 | 0.001 | 0.029 | 0.001 | 0.000 | 0.007 | 0.003 | 0.004 | 0.344 | 315 | 1.72 |
| 2.0 | 0.000 | 0.000 | 0.000 | 0.000 | 0.000 | 0.000 | 0.000 | 0.001 | 0.000 | 0.040 | 0.001 | 0.000 | 0.017 | 0.004 | 0.004 | 0.381 | 291 | 1.64 |
| 2.2 | 0.000 | 0.000 | 0.000 | 0.000 | 0.000 | 0.000 | 0.000 | 0.000 | 0.000 | 0.066 | 0.001 | 0.000 | 0.048 | 0.002 | 0.002 | 0.196 | 243 | 1.5 |
| 2.4 | 0.000 | 0.000 | 0.000 | 0.000 | 0.000 | 0.000 | 0.000 | 0.000 | 0.000 | 0.164 | 0.001 | 0.000 | 0.092 | 0.001 | 0.001 | 0.048 | 205 | 1.51 |
| 2.6 | 0.000 | 0.000 | 0.000 | 0.000 | 0.001 | 0.000 | 0.000 | 0.000 | 0.001 | 0.252 | 0.001 | 0.000 | 0.060 | 0.001 | 0.001 | 0.029 | 209 | 1.81 |
| 2.8 | 0.000 | 0.000 | 0.000 | 0.000 | 0.001 | 0.000 | 0.000 | 0.000 | 0.001 | 0.368 | 0.001 | 0.000 | 0.030 | 0.001 | 0.002 | 0.038 | 244 | 2.29 |
| 3.0 | 0.000 | 0.000 | 0.000 | 0.000 | 0.001 | 0.000 | 0.000 | 0.001 | 0.001 | 0.432 | 0.001 | 0.000 | 0.036 | 0.001 | 0.002 | 0.043 | 295 | 2.83 |
| 3.2 | 0.000 | 0.000 | 0.000 | 0.000 | 0.002 | 0.000 | 0.001 | 0.001 | 0.002 | 0.535 | 0.000 | 0.000 | 0.045 | 0.001 | 0.004 | 0.052 | 351 | 3.38 |
| 3.4 | 0.000 | 0.001 | 0.000 | 0.001 | 0.003 | 0.000 | 0.002 | 0.002 | 0.002 | 0.631 | 0.000 | 0.000 | 0.064 | 0.002 | 0.006 | 0.067 | 387 | 3.73 |
| 3.6 | 0.000 | 0.001 | 0.000 | 0.001 | 0.002 | 0.000 | 0.002 | 0.002 | 0.002 | 0.538 | 0.000 | 0.000 | 0.063 | 0.003 | 0.007 | 0.067 | 390 | 3.78 |
| 3.8 | 0.000 | 0.002 | 0.000 | 0.002 | 0.003 | 0.001 | 0.002 | 0.002 | 0.003 | 0.517 | 0.001 | 0.000 | 0.049 | 0.003 | 0.010 | 0.070 | 385 | 3.78 |
| 4.0 | 0.000 | 0.002 | 0.000 | 0.002 | 0.003 | 0.000 | 0.002 | 0.001 | 0.003 | 0.555 | 0.001 | 0.000 | 0.044 | 0.004 | 0.013 | 0.077 | 393 | 3.92 |
| 4.2 | 0.000 | 0.002 | 0.000 | 0.003 | 0.004 | 0.000 | 0.001 | 0.001 | 0.003 | 0.563 | 0.001 | 0.000 | 0.042 | 0.004 | 0.016 | 0.081 | 405 | 4.1 |
| 4.4 | 0.000 | 0.002 | 0.000 | 0.004 | 0.005 | 0.000 | 0.001 | 0.002 | 0.004 | 0.588 | 0.001 | 0.001 | 0.039 | 0.005 | 0.019 | 0.079 | 411 | 4.25 |
| 4.6 | 0.000 | 0.002 | 0.000 | 0.006 | 0.005 | 0.000 | 0.001 | 0.002 | 0.004 | 0.596 | 0.001 | 0.001 | 0.038 | 0.007 | 0.018 | 0.068 | 405 | 4.29 |
| 4.8 | 0.000 | 0.002 | 0.000 | 0.008 | 0.003 | 0.000 | 0.001 | 0.001 | 0.004 | 0.582 | 0.001 | 0.001 | 0.038 | 0.008 | 0.015 | 0.051 | 380 | 4.15 |
| 5.0 | 0.000 | 0.002 | 0.000 | 0.011 | 0.003 | 0.000 | 0.001 | 0.001 | 0.005 | 0.483 | 0.001 | 0.001 | 0.041 | 0.010 | 0.012 | 0.037 | 341 | 3.89 |
| 5.2 | 0.000 | 0.002 | 0.001 | 0.018 | 0.003 | 0.000 | 0.001 | 0.001 | 0.006 | 0.409 | 0.001 | 0.001 | 0.040 | 0.015 | 0.011 | 0.033 | 307 | 3.71 |
| 5.4 | 0.000 | 0.003 | 0.001 | 0.023 | 0.003 | 0.000 | 0.001 | 0.001 | 0.006 | 0.399 | 0.001 | 0.002 | 0.032 | 0.017 | 0.011 | 0.032 | 283 | 3.62 |
| 5.6 | 0.000 | 0.004 | 0.001 | 0.018 | 0.002 | 0.000 | 0.001 | 0.002 | 0.006 | 0.343 | 0.001 | 0.004 | 0.028 | 0.019 | 0.009 | 0.026 | 265 | 3.56 |
| 5.8 | 0.000 | 0.006 | 0.001 | 0.011 | 0.001 | 0.000 | 0.001 | 0.005 | 0.005 | 0.351 | 0.002 | 0.006 | 0.024 | 0.021 | 0.007 | 0.022 | 256 | 3.54 |
| 6.0 | 0.000 | 0.012 | 0.000 | 0.007 | 0.001 | 0.000 | 0.003 | 0.007 | 0.006 | 0.378 | 0.002 | 0.007 | 0.023 | 0.018 | 0.006 | 0.017 | 250 | 3.45 |
| 6.2 | 0.000 | 0.018 | 0.000 | 0.005 | 0.000 | 0.000 | 0.003 | 0.006 | 0.007 | 0.344 | 0.003 | 0.005 | 0.036 | 0.014 | 0.005 | 0.013 | 235 | 3.14 |
| 6.4 | 0.000 | 0.016 | 0.001 | 0.002 | 0.000 | 0.000 | 0.004 | 0.003 | 0.006 | 0.253 | 0.003 | 0.003 | 0.088 | 0.010 | 0.003 | 0.009 | 211 | 2.71 |
| 6.6 | 0.000 | 0.012 | 0.003 | 0.001 | 0.000 | 0.000 | 0.007 | 0.001 | 0.005 | 0.174 | 0.002 | 0.003 | 0.109 | 0.011 | 0.003 | 0.007 | 189 | 2.47 |
| 6.8 | 0.000 | 0.011 | 0.011 | 0.001 | 0.000 | 0.000 | 0.013 | 0.000 | 0.007 | 0.175 | 0.002 | 0.003 | 0.070 | 0.015 | 0.003 | 0.006 | 173 | 2.49 |
| 7.0 | 0.000 | 0.008 | 0.020 | 0.000 | 0.000 | 0.000 | 0.022 | 0.001 | 0.010 | 0.186 | 0.003 | 0.002 | 0.028 | 0.011 | 0.002 | 0.004 | 160 | 2.51 |
| 7.2 | 0.000 | 0.003 | 0.032 | 0.000 | 0.000 | 0.000 | 0.026 | 0.001 | 0.013 | 0.182 | 0.003 | 0.001 | 0.009 | 0.005 | 0.002 | 0.003 | 132 | 2.19 |
| 7.4 | 0.000 | 0.001 | 0.022 | 0.000 | 0.000 | 0.000 | 0.009 | 0.000 | 0.006 | 0.085 | 0.001 | 0.000 | 0.002 | 0.002 | 0.001 | 0.002 | 81.4 | 1.4 |
| 7.6 | 0.000 | 0.000 | 0.003 | 0.000 | 0.000 | 0.000 | 0.001 | 0.000 | 0.001 | 0.011 | 0.000 | 0.000 | 0.000 | 0.000 | 0.000 | 0.000 | 32.9 | 0.583 |
| 8.2 | 0.001 | 0.000 | 0.000 | 0.000 | 0.000 | 0.000 | 0.000 | 0.000 | 0.000 | 0.001 | 0.000 | 0.000 | 0.000 | 0.000 | 0.000 | 0.000 | 8.31 | 0.173 |
| 8.4 | 0.006 | 0.000 | 0.000 | 0.000 | 0.000 | 0.000 | 0.000 | 0.000 | 0.005 | 0.017 | 0.001 | 0.000 | 0.000 | 0.000 | 0.000 | 0.000 | 22.6 | 0.467 |
| 8.6 | 0.016 | 0.000 | 0.000 | 0.000 | 0.000 | 0.000 | 0.000 | 0.000 | 0.012 | 0.042 | 0.001 | 0.000 | 0.000 | 0.001 | 0.001 | 0.001 | 41.3 | 0.83 |
| 8.8 | 0.016 | 0.000 | 0.000 | 0.000 | 0.000 | 0.000 | 0.003 | 0.000 | 0.013 | 0.050 | 0.002 | 0.000 | 0.001 | 0.001 | 0.000 | 0.001 | 61.4 | 1.16 |
| 9.0 | 0.010 | 0.000 | 0.000 | 0.000 | 0.000 | 0.000 | 0.030 | 0.001 | 0.017 | 0.100 | 0.003 | 0.000 | 0.001 | 0.000 | 0.000 | 0.000 | 79.2 | 1.37 |
| 9.2 | 0.002 | 0.000 | 0.000 | 0.000 | 0.000 | 0.000 | 0.051 | 0.001 | 0.017 | 0.129 | 0.004 | 0.000 | 0.000 | 0.000 | 0.000 | 0.000 | 75.1 | 1.23 |
| 9.4 | 0.000 | 0.000 | 0.000 | 0.000 | 0.000 | 0.000 | 0.015 | 0.000 | 0.005 | 0.037 | 0.001 | 0.000 | 0.000 | 0.000 | 0.000 | 0.000 | 44.4 | 0.708 |
| 9.6 | 0.000 | 0.000 | 0.000 | 0.000 | 0.000 | 0.000 | 0.001 | 0.000 | 0.000 | 0.002 | 0.000 | 0.000 | 0.000 | 0.000 | 0.000 | 0.000 | 15 | 0.237 |
| 10.8 | 0.000 | 0.000 | 0.000 | 0.000 | 0.000 | 0.000 | 0.000 | 0.000 | 0.000 | 0.000 | 0.000 | 0.000 | 0.000 | 0.000 | 0.000 | 0.000 | 9.17 | 0.288 |
| 11.0 | 0.000 | 0.000 | 0.000 | 0.000 | 0.000 | 0.008 | 0.000 | 0.000 | 0.005 | 0.004 | 0.000 | 0.000 | 0.000 | 0.000 | 0.000 | 0.000 | 27 | 0.847 |
| 11.2 | 0.000 | 0.000 | 0.000 | 0.000 | 0.000 | 0.030 | 0.000 | 0.000 | 0.020 | 0.014 | 0.001 | 0.000 | 0.000 | 0.001 | 0.001 | 0.001 | 43 | 1.35 |
| 11.4 | 0.000 | 0.000 | 0.000 | 0.000 | 0.000 | 0.019 | 0.000 | 0.000 | 0.013 | 0.009 | 0.001 | 0.000 | 0.000 | 0.001 | 0.001 | 0.001 | 36.9 | 1.16 |
| 11.6 | 0.000 | 0.000 | 0.000 | 0.000 | 0.000 | 0.002 | 0.000 | 0.000 | 0.001 | 0.001 | 0.000 | 0.000 | 0.000 | 0.000 | 0.000 | 0.000 | 17.1 | 0.537 |
| 12.2 | 0.000 | 0.000 | 0.000 | 0.000 | 0.000 | 0.001 | 0.000 | 0.000 | 0.001 | 0.000 | 0.000 | 0.000 | 0.000 | 0.000 | 0.000 | 0.000 | 12.1 | 0.376 |
| 12.4 | 0.000 | 0.000 | 0.000 | 0.000 | 0.000 | 0.009 | 0.000 | 0.000 | 0.010 | 0.007 | 0.000 | 0.000 | 0.000 | 0.000 | 0.000 | 0.000 | 31.9 | 0.993 |
| 12.6 | 0.000 | 0.000 | 0.000 | 0.000 | 0.000 | 0.024 | 0.000 | 0.000 | 0.028 | 0.021 | 0.001 | 0.000 | 0.000 | 0.000 | 0.000 | 0.000 | 45.6 | 1.42 |
| 12.8 | 0.000 | 0.000 | 0.000 | 0.000 | 0.000 | 0.011 | 0.000 | 0.000 | 0.013 | 0.010 | 0.001 | 0.000 | 0.000 | 0.000 | 0.000 | 0.000 | 35.2 | 1.1 |
| 13.0 | 0.000 | 0.000 | 0.000 | 0.000 | 0.000 | 0.001 | 0.000 | 0.000 | 0.001 | 0.001 | 0.000 | 0.000 | 0.000 | 0.000 | 0.000 | 0.000 | 14.7 | 0.457 |
| 15.2 | 0.000 | 0.000 | 0.000 | 0.000 | 0.000 | 0.000 | 0.000 | 0.000 | 0.001 | 0.000 | 0.000 | 0.000 | 0.000 | 0.000 | 0.000 | 0.000 | 14.9 | 0.534 |
| 15.4 | 0.000 | 0.000 | 0.000 | 0.000 | 0.000 | 0.000 | 0.000 | 0.000 | 0.017 | 0.000 | 0.000 | 0.000 | 0.000 | 0.000 | 0.000 | 0.000 | 52 | 1.86 |
| 15.6 | 0.000 | 0.000 | 0.000 | 0.000 | 0.000 | 0.000 | 0.000 | 0.000 | 0.084 | 0.000 | 0.000 | 0.000 | 0.000 | 0.001 | 0.001 | 0.001 | 113 | 4.03 |
| 15.8 | 0.000 | 0.000 | 0.000 | 0.001 | 0.001 | 0.000 | 0.000 | 0.000 | 0.124 | 0.001 | 0.000 | 0.000 | 0.000 | 0.001 | 0.001 | 0.001 | 182 | 6.52 |
| 16.0 | 0.000 | 0.001 | 0.000 | 0.001 | 0.000 | 0.000 | 0.000 | 0.000 | 0.135 | 0.001 | 0.000 | 0.000 | 0.001 | 0.001 | 0.001 | 0.001 | 303 | 10.9 |
| 16.2 | 0.000 | 0.004 | 0.000 | 0.001 | 0.000 | 0.000 | 0.000 | 0.000 | 0.302 | 0.002 | 0.000 | 0.000 | 0.001 | 0.001 | 0.002 | 0.002 | 559 | 20 |
| 16.4 | 0.001 | 0.006 | 0.001 | 0.005 | 0.002 | 0.000 | 0.000 | 0.000 | 0.693 | 0.004 | 0.000 | 0.001 | 0.002 | 0.003 | 0.006 | 0.004 | 889 | 31.8 |
| 16.6 | 0.001 | 0.004 | 0.001 | 0.008 | 0.003 | 0.000 | 0.000 | 0.000 | 0.884 | 0.004 | 0.000 | 0.001 | 0.002 | 0.004 | 0.006 | 0.005 | 1060 | 37.8 |
| 16.8 | 0.000 | 0.003 | 0.003 | 0.004 | 0.002 | 0.000 | 0.000 | 0.000 | 0.660 | 0.003 | 0.000 | 0.001 | 0.001 | 0.006 | 0.005 | 0.004 | 960 | 34.4 |
| 17.0 | 0.000 | 0.002 | 0.007 | 0.001 | 0.000 | 0.000 | 0.002 | 0.000 | 0.483 | 0.003 | 0.000 | 0.001 | 0.001 | 0.005 | 0.004 | 0.003 | 742 | 26.6 |
| 17.2 | 0.000 | 0.001 | 0.007 | 0.000 | 0.000 | 0.000 | 0.006 | 0.001 | 0.375 | 0.003 | 0.000 | 0.001 | 0.000 | 0.003 | 0.001 | 0.001 | 507 | 18.2 |
| 17.4 | 0.000 | 0.000 | 0.003 | 0.000 | 0.000 | 0.000 | 0.004 | 0.001 | 0.147 | 0.001 | 0.000 | 0.000 | 0.000 | 0.001 | 0.000 | 0.000 | 276 | 9.86 |
| 17.6 | 0.000 | 0.000 | 0.000 | 0.000 | 0.000 | 0.000 | 0.000 | 0.000 | 0.017 | 0.000 | 0.000 | 0.000 | 0.000 | 0.000 | 0.000 | 0.000 | 117 | 4.16 |
| 17.8 | 0.003 | 0.000 | 0.000 | 0.000 | 0.000 | 0.000 | 0.000 | 0.000 | 0.029 | 0.001 | 0.000 | 0.000 | 0.000 | 0.000 | 0.000 | 0.000 | 72.7 | 2.57 |
| 18.0 | 0.007 | 0.000 | 0.000 | 0.000 | 0.000 | 0.000 | 0.000 | 0.000 | 0.073 | 0.002 | 0.000 | 0.000 | 0.000 | 0.000 | 0.000 | 0.000 | 87.9 | 3.1 |
| 18.2 | 0.007 | 0.000 | 0.000 | 0.000 | 0.000 | 0.000 | 0.000 | 0.000 | 0.077 | 0.002 | 0.000 | 0.000 | 0.000 | 0.000 | 0.000 | 0.000 | 92 | 3.24 |
| 18.4 | 0.004 | 0.000 | 0.000 | 0.000 | 0.000 | 0.000 | 0.000 | 0.000 | 0.044 | 0.001 | 0.000 | 0.000 | 0.000 | 0.000 | 0.000 | 0.000 | 72.5 | 2.55 |
| 18.6 | 0.001 | 0.000 | 0.000 | 0.000 | 0.000 | 0.001 | 0.000 | 0.000 | 0.011 | 0.000 | 0.000 | 0.000 | 0.000 | 0.000 | 0.000 | 0.000 | 73.5 | 2.59 |
| 18.8 | 0.000 | 0.000 | 0.000 | 0.000 | 0.000 | 0.010 | 0.002 | 0.000 | 0.058 | 0.003 | 0.000 | 0.000 | 0.000 | 0.000 | 0.000 | 0.000 | 138 | 4.84 |
| 19.0 | 0.000 | 0.000 | 0.000 | 0.000 | 0.000 | 0.013 | 0.012 | 0.002 | 0.197 | 0.006 | 0.001 | 0.000 | 0.000 | 0.000 | 0.000 | 0.000 | 217 | 7.64 |
| 19.2 | 0.000 | 0.000 | 0.000 | 0.000 | 0.000 | 0.003 | 0.014 | 0.003 | 0.193 | 0.005 | 0.001 | 0.000 | 0.000 | 0.000 | 0.000 | 0.000 | 206 | 7.26 |
| 19.4 | 0.000 | 0.000 | 0.000 | 0.000 | 0.000 | 0.000 | 0.003 | 0.001 | 0.038 | 0.001 | 0.000 | 0.000 | 0.000 | 0.000 | 0.000 | 0.000 | 111 | 3.92 |
| 19.6 | 0.000 | 0.000 | 0.000 | 0.000 | 0.000 | 0.000 | 0.000 | 0.000 | 0.001 | 0.000 | 0.000 | 0.000 | 0.000 | 0.000 | 0.000 | 0.000 | 33.4 | 1.18 |
| 21.2 | 0.000 | 0.000 | 0.000 | 0.000 | 0.000 | 0.001 | 0.000 | 0.000 | 0.003 | 0.000 | 0.000 | 0.000 | 0.000 | 0.000 | 0.000 | 0.000 | 21.3 | 0.732 |
| 21.4 | 0.000 | 0.000 | 0.000 | 0.000 | 0.000 | 0.013 | 0.000 | 0.000 | 0.028 | 0.003 | 0.001 | 0.000 | 0.000 | 0.000 | 0.000 | 0.000 | 46.2 | 1.59 |
| 21.6 | 0.000 | 0.000 | 0.000 | 0.000 | 0.000 | 0.021 | 0.000 | 0.000 | 0.044 | 0.005 | 0.001 | 0.000 | 0.000 | 0.000 | 0.000 | 0.000 | 54.1 | 1.86 |
| 21.8 | 0.000 | 0.000 | 0.000 | 0.000 | 0.000 | 0.006 | 0.000 | 0.000 | 0.012 | 0.001 | 0.000 | 0.000 | 0.000 | 0.000 | 0.000 | 0.000 | 34.3 | 1.18 |
| 22.0 | 0.000 | 0.000 | 0.000 | 0.000 | 0.000 | 0.000 | 0.000 | 0.000 | 0.001 | 0.000 | 0.000 | 0.000 | 0.000 | 0.000 | 0.000 | 0.000 | 11.7 | 0.404 |

The peaks at 1.5 keV are below. A peak's place in LAK is the energy that has the same share of the electrons above it.

| Phase | Binding energy (eV) | In LAK (eV) | Height (b/eV per atom) | Made of |
| --- | --- | --- | --- | --- |
| F2-1 | 0.7 ± <0.1 | 0.7 | 778 | Cu d 93% |
| F2-1 | 4.4 ± 0.2 | 4.6 | 411 | Cl p 74%, Cu d 15% |
| F2-1 | 9.1 ± 0.2 | 9.3 | 81.2 | Cl p 59%, Cl s 25%, P p 12% |
| F2-1 | 16.6 ± 0.4 | 17.0 | 1060 | Cl s 98% |
| F2-1 | 19.1 ± 0.4 | 19.5 | 226 | Cl s 94% |
| F2-1 | 21.6 ± 0.4 | 22.0 | 54.1 | Cl s 72%, P s 25% |

### CuCl, a competing phase

In r²SCAN, on a 9×9×9 mesh, the highest filled level is at 3.8925 eV. The settings and the last cycles are below, and then, as a sample of VASP's projections, those of the highest filled band at the first k-point. The atoms are 1 Cl, 1 Cu, in that order.

```
ENCUT = 500
ISMEAR = 0
SIGMA = 0.03
METAGGA = R2SCAN
LORBIT = 1
RWIGS = 1.1 1.32

       N       E                     dE             d eps       ncg     rms          rms(c)
DAV:   5    -0.179878852778E+02   -0.35387E-04   -0.84253E-05  1528   0.172E-01    0.218E-02
DAV:   6    -0.179878871751E+02   -0.18973E-05   -0.89813E-06  1424   0.616E-02
   1 F= -.17987887E+02 E0= -.17987887E+02  d E =-.114381E-11

band     9 # energy    3.89253010 # occ.  2.00000000
ion      s     py     pz     px    dxy    dyz    dz2    dxz  x2-y2  fy3x2   fxyz   fyz2    fz3   fxz2   fzx2    fx3    tot
    1  0.000  0.081  0.000  0.103  0.000  0.001  0.000  0.001  0.000  0.000  0.000  0.000  0.000  0.000  0.000  0.000  0.186
    2  0.000  0.003  0.000  0.004  0.001  0.417  0.000  0.326  0.000  0.001  0.000  0.000  0.000  0.001  0.000  0.001  0.752
tot    0.000  0.083  0.000  0.107  0.001  0.418  0.000  0.326  0.000  0.001  0.000  0.000  0.000  0.001  0.000  0.001  0.938
```

In LAK, on a 9×9×9 mesh, the highest filled level is at 4.1731 eV. The settings and the last cycles are below, and then, as a sample of VASP's projections, those of the highest filled band at the first k-point. The atoms are 1 Cl, 1 Cu, in that order.

```
ENCUT = 500
ISMEAR = 0
SIGMA = 0.03
METAGGA = LAK
LORBIT = 1
RWIGS = 1.1 1.32

       N       E                     dE             d eps       ncg     rms          rms(c)
DAV:   8     0.106722635077E+02    0.49335E-05   -0.19429E-06  1008   0.273E-02    0.225E-03
DAV:   9     0.106722640621E+02    0.55442E-06   -0.25797E-07   688   0.778E-03
   1 F= 0.10672264E+02 E0= 0.10672264E+02  d E =-.205310E-11

band     9 # energy    4.17305604 # occ.  2.00000000
ion      s     py     pz     px    dxy    dyz    dz2    dxz  x2-y2  fy3x2   fxyz   fyz2    fz3   fxz2   fzx2    fx3    tot
    1  0.000  0.010  0.150  0.011  0.001  0.000  0.000  0.000  0.000  0.000  0.000  0.000  0.000  0.000  0.000  0.000  0.172
    2  0.000  0.000  0.006  0.000  0.666  0.047  0.000  0.047  0.000  0.000  0.000  0.000  0.002  0.000  0.000  0.000  0.768
tot    0.000  0.011  0.155  0.011  0.667  0.047  0.000  0.047  0.000  0.000  0.000  0.000  0.002  0.000  0.000  0.000  0.941
```

The filled states of r²SCAN, per eV and atom, summed from VASP's projections with a Gaussian of standard deviation 0.15 eV, and the two spectra in barns per eV and atom, are below. Rows with next to no filled states are left out.

| Binding energy (eV) | Cl s | Cl p | Cl d | Cu s | Cu p | Cu d | Cu f | At 1.5 keV | At 6 keV |
| --- | --- | --- | --- | --- | --- | --- | --- | --- | --- |
| -0.4 | 0.000 | 0.000 | 0.000 | 0.000 | 0.000 | 0.001 | 0.000 | 16.3 | 0.0902 |
| -0.2 | 0.000 | 0.005 | 0.000 | 0.000 | 0.000 | 0.021 | 0.000 | 74 | 0.413 |
| 0.0 | 0.000 | 0.033 | 0.000 | 0.000 | 0.002 | 0.157 | 0.000 | 226 | 1.27 |
| 0.2 | 0.002 | 0.087 | 0.001 | 0.002 | 0.008 | 0.481 | 0.001 | 508 | 2.85 |
| 0.4 | 0.003 | 0.138 | 0.003 | 0.004 | 0.017 | 0.936 | 0.002 | 920 | 5.11 |
| 0.6 | 0.006 | 0.187 | 0.006 | 0.007 | 0.031 | 1.648 | 0.002 | 1390 | 7.62 |
| 0.8 | 0.008 | 0.186 | 0.009 | 0.009 | 0.039 | 2.244 | 0.002 | 1760 | 9.5 |
| 1.0 | 0.010 | 0.122 | 0.009 | 0.011 | 0.031 | 2.328 | 0.001 | 1960 | 10.4 |
| 1.2 | 0.009 | 0.063 | 0.011 | 0.012 | 0.020 | 2.274 | 0.001 | 2210 | 11.3 |
| 1.4 | 0.005 | 0.036 | 0.021 | 0.016 | 0.015 | 3.258 | 0.001 | 2640 | 13 |
| 1.6 | 0.002 | 0.020 | 0.037 | 0.011 | 0.011 | 4.391 | 0.001 | 2810 | 13.5 |
| 1.8 | 0.001 | 0.011 | 0.035 | 0.005 | 0.010 | 3.157 | 0.000 | 2210 | 10.4 |
| 2.0 | 0.000 | 0.003 | 0.012 | 0.001 | 0.005 | 0.926 | 0.000 | 1150 | 5.41 |
| 2.2 | 0.000 | 0.000 | 0.001 | 0.000 | 0.000 | 0.077 | 0.000 | 377 | 1.77 |
| 2.4 | 0.000 | 0.000 | 0.000 | 0.000 | 0.000 | 0.001 | 0.000 | 74.6 | 0.351 |
| 5.0 | 0.000 | 0.019 | 0.000 | 0.000 | 0.001 | 0.007 | 0.000 | 167 | 1.53 |
| 5.2 | 0.000 | 0.379 | 0.001 | 0.000 | 0.025 | 0.127 | 0.003 | 521 | 4.84 |
| 5.4 | 0.000 | 1.575 | 0.003 | 0.004 | 0.117 | 0.483 | 0.012 | 936 | 8.89 |
| 5.6 | 0.001 | 1.643 | 0.004 | 0.014 | 0.137 | 0.441 | 0.012 | 1020 | 10 |
| 5.8 | 0.001 | 0.795 | 0.002 | 0.023 | 0.069 | 0.179 | 0.006 | 755 | 7.93 |
| 6.0 | 0.002 | 0.520 | 0.001 | 0.028 | 0.045 | 0.100 | 0.003 | 481 | 5.61 |
| 6.2 | 0.002 | 0.381 | 0.001 | 0.026 | 0.033 | 0.070 | 0.002 | 338 | 4.54 |
| 6.4 | 0.003 | 0.272 | 0.001 | 0.035 | 0.018 | 0.046 | 0.002 | 315 | 5.14 |
| 6.6 | 0.005 | 0.462 | 0.001 | 0.102 | 0.021 | 0.049 | 0.005 | 390 | 7.35 |
| 6.8 | 0.005 | 0.731 | 0.002 | 0.175 | 0.034 | 0.059 | 0.007 | 448 | 8.92 |
| 7.0 | 0.003 | 0.535 | 0.001 | 0.131 | 0.026 | 0.036 | 0.005 | 368 | 7.46 |
| 7.2 | 0.001 | 0.173 | 0.000 | 0.043 | 0.009 | 0.009 | 0.002 | 198 | 4.07 |
| 7.4 | 0.000 | 0.021 | 0.000 | 0.005 | 0.001 | 0.001 | 0.000 | 68.6 | 1.42 |
| 7.6 | 0.000 | 0.001 | 0.000 | 0.000 | 0.000 | 0.000 | 0.000 | 14.9 | 0.311 |
| 17.0 | 0.004 | 0.000 | 0.000 | 0.000 | 0.000 | 0.000 | 0.000 | 135 | 4.79 |
| 17.2 | 0.123 | 0.000 | 0.000 | 0.001 | 0.004 | 0.003 | 0.000 | 519 | 18.5 |
| 17.4 | 0.869 | 0.000 | 0.000 | 0.008 | 0.024 | 0.019 | 0.003 | 1150 | 40.8 |
| 17.6 | 1.455 | 0.000 | 0.000 | 0.022 | 0.037 | 0.029 | 0.006 | 1490 | 53.3 |
| 17.8 | 0.841 | 0.000 | 0.000 | 0.024 | 0.017 | 0.013 | 0.004 | 1200 | 43 |
| 18.0 | 0.302 | 0.000 | 0.000 | 0.014 | 0.004 | 0.003 | 0.002 | 639 | 22.9 |
| 18.2 | 0.069 | 0.000 | 0.000 | 0.004 | 0.000 | 0.000 | 0.001 | 237 | 8.57 |
| 18.4 | 0.006 | 0.000 | 0.000 | 0.000 | 0.000 | 0.000 | 0.000 | 62.1 | 2.25 |

The peaks at 1.5 keV are below. A peak's place in LAK is the energy that has the same share of the electrons above it.

| Phase | Binding energy (eV) | In LAK (eV) | Height (b/eV per atom) | Made of |
| --- | --- | --- | --- | --- |
| CuCl | 1.6 ± 0.1 | 1.5 | 2810 | Cu d 99% |
| CuCl | 5.5 ± 0.2 | 5.7 | 1030 | Cl p 65%, Cu d 28% |
| CuCl | 17.6 ± 0.4 | 18.0 | 1490 | Cl s 97% |

### AlCuCl4, a competing phase

In r²SCAN, on a 5×5×3 mesh, the highest filled level is at 2.4202 eV. The settings and the last cycles are below, and then, as a sample of VASP's projections, those of the highest filled band at the first k-point. The atoms are 2 Al, 8 Cl, 2 Cu, in that order.

```
ENCUT = 500
ISMEAR = 0
SIGMA = 0.03
METAGGA = R2SCAN
LORBIT = 1
RWIGS = 1.21 1.1 1.32

       N       E                     dE             d eps       ncg     rms          rms(c)
DAV:   7    -0.100201574925E+03    0.36711E-04   -0.31968E-04  2112   0.133E-01    0.632E-02
DAV:   8    -0.100201564072E+03    0.10854E-04   -0.92372E-05  1280   0.105E-01
   1 F= -.10020156E+03 E0= -.10020156E+03  d E =-.883514E-21

band    42 # energy    2.30415721 # occ.  2.00000000
ion      s     py     pz     px    dxy    dyz    dz2    dxz  x2-y2  fy3x2   fxyz   fyz2    fz3   fxz2   fzx2    fx3    tot
    1  0.000  0.000  0.000  0.000  0.000  0.000  0.000  0.002  0.000  0.000  0.000  0.000  0.000  0.000  0.000  0.000  0.003
    2  0.000  0.000  0.000  0.000  0.000  0.001  0.000  0.000  0.000  0.000  0.000  0.000  0.000  0.000  0.000  0.000  0.002
    3  0.000  0.008  0.000  0.002  0.000  0.000  0.000  0.000  0.000  0.000  0.000  0.000  0.000  0.000  0.000  0.000  0.011
    4  0.000  0.008  0.000  0.002  0.000  0.000  0.000  0.000  0.000  0.000  0.000  0.000  0.000  0.000  0.000  0.000  0.011
    5  0.000  0.007  0.001  0.002  0.000  0.000  0.000  0.000  0.001  0.000  0.000  0.000  0.000  0.000  0.000  0.000  0.011
    6  0.000  0.010  0.001  0.004  0.000  0.000  0.000  0.000  0.000  0.000  0.000  0.000  0.000  0.000  0.000  0.000  0.016
    7  0.000  0.010  0.001  0.004  0.000  0.000  0.000  0.000  0.000  0.000  0.000  0.000  0.000  0.000  0.000  0.000  0.016
    8  0.000  0.009  0.002  0.005  0.000  0.000  0.000  0.000  0.000  0.000  0.000  0.000  0.000  0.000  0.000  0.000  0.017
    9  0.000  0.009  0.002  0.005  0.000  0.000  0.000  0.000  0.000  0.000  0.000  0.000  0.000  0.000  0.000  0.000  0.017
   10  0.000  0.007  0.001  0.002  0.000  0.000  0.000  0.000  0.001  0.000  0.000  0.000  0.000  0.000  0.000  0.000  0.011
   11  0.000  0.004  0.000  0.002  0.000  0.141  0.000  0.243  0.000  0.000  0.000  0.000  0.000  0.000  0.000  0.000  0.390
   12  0.000  0.004  0.000  0.001  0.000  0.075  0.000  0.309  0.000  0.000  0.000  0.000  0.000  0.000  0.000  0.000  0.390
tot    0.000  0.078  0.008  0.031  0.001  0.218  0.001  0.556  0.003  0.000  0.000  0.000  0.000  0.000  0.000  0.000  0.896
```

In LAK, on a 5×5×3 mesh, the highest filled level is at 2.5975 eV. The settings and the last cycles are below, and then, as a sample of VASP's projections, those of the highest filled band at the first k-point. The atoms are 2 Al, 8 Cl, 2 Cu, in that order.

```
ENCUT = 500
ISMEAR = 0
SIGMA = 0.03
METAGGA = LAK
LORBIT = 1
RWIGS = 1.21 1.1 1.32

       N       E                     dE             d eps       ncg     rms          rms(c)
DAV:   8     0.467192536611E+01    0.10380E-03   -0.10982E-04  1328   0.113E-01    0.155E-02
DAV:   9     0.467192457612E+01   -0.79000E-06   -0.15050E-05   960   0.407E-02
   1 F= 0.46719246E+01 E0= 0.46719246E+01  d E =-.185919E-22

band    42 # energy    2.48294962 # occ.  2.00000000
ion      s     py     pz     px    dxy    dyz    dz2    dxz  x2-y2  fy3x2   fxyz   fyz2    fz3   fxz2   fzx2    fx3    tot
    1  0.000  0.000  0.000  0.000  0.000  0.000  0.000  0.001  0.000  0.000  0.000  0.000  0.000  0.000  0.000  0.000  0.002
    2  0.000  0.000  0.000  0.000  0.000  0.002  0.000  0.000  0.000  0.000  0.000  0.000  0.000  0.000  0.000  0.000  0.002
    3  0.000  0.007  0.002  0.009  0.000  0.000  0.000  0.000  0.000  0.000  0.000  0.000  0.000  0.000  0.000  0.000  0.019
    4  0.000  0.007  0.002  0.009  0.000  0.000  0.000  0.000  0.000  0.000  0.000  0.000  0.000  0.000  0.000  0.000  0.019
    5  0.000  0.006  0.002  0.010  0.000  0.000  0.000  0.000  0.000  0.000  0.000  0.000  0.000  0.000  0.000  0.000  0.018
    6  0.000  0.001  0.000  0.004  0.000  0.000  0.000  0.000  0.001  0.000  0.000  0.000  0.000  0.000  0.000  0.000  0.006
    7  0.000  0.001  0.000  0.004  0.000  0.000  0.000  0.000  0.001  0.000  0.000  0.000  0.000  0.000  0.000  0.000  0.006
    8  0.000  0.002  0.000  0.004  0.000  0.000  0.000  0.000  0.001  0.000  0.000  0.000  0.000  0.000  0.000  0.000  0.006
    9  0.000  0.002  0.000  0.004  0.000  0.000  0.000  0.000  0.001  0.000  0.000  0.000  0.000  0.000  0.000  0.000  0.006
   10  0.000  0.006  0.002  0.010  0.000  0.000  0.000  0.000  0.000  0.000  0.000  0.000  0.000  0.000  0.000  0.000  0.018
   11  0.000  0.002  0.000  0.003  0.000  0.154  0.000  0.237  0.000  0.000  0.000  0.000  0.000  0.000  0.000  0.000  0.398
   12  0.000  0.002  0.000  0.004  0.000  0.322  0.000  0.069  0.000  0.000  0.000  0.000  0.000  0.000  0.000  0.000  0.398
tot    0.000  0.039  0.007  0.059  0.001  0.479  0.001  0.309  0.003  0.000  0.000  0.000  0.000  0.000  0.000  0.000  0.899
```

The filled states of r²SCAN, per eV and atom, summed from VASP's projections with a Gaussian of standard deviation 0.15 eV, and the two spectra in barns per eV and atom, are below. Rows with next to no filled states are left out.

| Binding energy (eV) | Al s | Al p | Al d | Cl s | Cl p | Cl d | Cu s | Cu p | Cu d | At 1.5 keV | At 6 keV |
| --- | --- | --- | --- | --- | --- | --- | --- | --- | --- | --- | --- |
| -0.4 | 0.000 | 0.000 | 0.000 | 0.000 | 0.001 | 0.000 | 0.000 | 0.000 | 0.006 | 108 | 0.563 |
| -0.2 | 0.000 | 0.000 | 0.000 | 0.000 | 0.020 | 0.001 | 0.000 | 0.002 | 0.174 | 416 | 2.15 |
| 0.0 | 0.001 | 0.002 | 0.002 | 0.002 | 0.124 | 0.008 | 0.000 | 0.013 | 1.160 | 945 | 4.87 |
| 0.2 | 0.002 | 0.004 | 0.005 | 0.005 | 0.181 | 0.015 | 0.001 | 0.019 | 2.012 | 1370 | 6.95 |
| 0.4 | 0.002 | 0.005 | 0.003 | 0.004 | 0.109 | 0.012 | 0.000 | 0.007 | 1.803 | 1380 | 6.88 |
| 0.6 | 0.003 | 0.005 | 0.002 | 0.002 | 0.058 | 0.008 | 0.000 | 0.001 | 1.434 | 1020 | 5 |
| 0.8 | 0.001 | 0.001 | 0.000 | 0.001 | 0.013 | 0.002 | 0.000 | 0.000 | 0.403 | 521 | 2.53 |
| 1.0 | 0.000 | 0.000 | 0.000 | 0.000 | 0.001 | 0.000 | 0.000 | 0.000 | 0.025 | 168 | 0.81 |
| 2.4 | 0.000 | 0.000 | 0.000 | 0.000 | 0.002 | 0.000 | 0.000 | 0.000 | 0.000 | 27.7 | 0.271 |
| 2.6 | 0.000 | 0.000 | 0.000 | 0.000 | 0.058 | 0.000 | 0.000 | 0.000 | 0.006 | 114 | 1.13 |
| 2.8 | 0.000 | 0.001 | 0.003 | 0.001 | 0.436 | 0.000 | 0.000 | 0.002 | 0.034 | 284 | 2.84 |
| 3.0 | 0.001 | 0.002 | 0.009 | 0.002 | 1.004 | 0.001 | 0.001 | 0.005 | 0.062 | 448 | 4.51 |
| 3.2 | 0.001 | 0.004 | 0.011 | 0.003 | 0.918 | 0.001 | 0.001 | 0.005 | 0.055 | 491 | 5 |
| 3.4 | 0.001 | 0.005 | 0.010 | 0.004 | 0.685 | 0.001 | 0.002 | 0.005 | 0.051 | 453 | 4.66 |
| 3.6 | 0.001 | 0.006 | 0.010 | 0.005 | 0.627 | 0.001 | 0.003 | 0.009 | 0.062 | 441 | 4.56 |
| 3.8 | 0.001 | 0.006 | 0.011 | 0.006 | 0.711 | 0.002 | 0.004 | 0.018 | 0.099 | 484 | 5.02 |
| 4.0 | 0.001 | 0.009 | 0.013 | 0.007 | 0.850 | 0.002 | 0.004 | 0.028 | 0.123 | 528 | 5.54 |
| 4.2 | 0.001 | 0.015 | 0.015 | 0.007 | 0.861 | 0.003 | 0.008 | 0.028 | 0.098 | 503 | 5.42 |
| 4.4 | 0.001 | 0.015 | 0.011 | 0.006 | 0.605 | 0.002 | 0.011 | 0.018 | 0.058 | 410 | 4.61 |
| 4.6 | 0.001 | 0.015 | 0.007 | 0.005 | 0.383 | 0.001 | 0.011 | 0.011 | 0.031 | 332 | 3.95 |
| 4.8 | 0.002 | 0.037 | 0.008 | 0.007 | 0.492 | 0.003 | 0.015 | 0.010 | 0.028 | 329 | 4.07 |
| 5.0 | 0.001 | 0.062 | 0.011 | 0.008 | 0.610 | 0.004 | 0.020 | 0.010 | 0.025 | 360 | 4.53 |
| 5.2 | 0.002 | 0.070 | 0.010 | 0.008 | 0.645 | 0.004 | 0.023 | 0.009 | 0.021 | 356 | 4.52 |
| 5.4 | 0.001 | 0.053 | 0.006 | 0.006 | 0.484 | 0.003 | 0.016 | 0.010 | 0.018 | 297 | 3.85 |
| 5.6 | 0.001 | 0.032 | 0.003 | 0.004 | 0.299 | 0.001 | 0.017 | 0.008 | 0.013 | 217 | 2.98 |
| 5.8 | 0.001 | 0.022 | 0.002 | 0.002 | 0.208 | 0.001 | 0.023 | 0.004 | 0.008 | 149 | 2.26 |
| 6.0 | 0.000 | 0.013 | 0.001 | 0.001 | 0.129 | 0.001 | 0.020 | 0.002 | 0.004 | 96 | 1.61 |
| 6.2 | 0.000 | 0.007 | 0.000 | 0.000 | 0.064 | 0.000 | 0.012 | 0.001 | 0.001 | 57.4 | 1.04 |
| 6.4 | 0.001 | 0.002 | 0.000 | 0.000 | 0.022 | 0.000 | 0.004 | 0.000 | 0.000 | 49.9 | 0.966 |
| 6.6 | 0.016 | 0.000 | 0.000 | 0.004 | 0.042 | 0.001 | 0.001 | 0.001 | 0.001 | 101 | 2 |
| 6.8 | 0.099 | 0.000 | 0.000 | 0.022 | 0.244 | 0.004 | 0.006 | 0.004 | 0.007 | 186 | 3.69 |
| 7.0 | 0.126 | 0.000 | 0.000 | 0.027 | 0.313 | 0.005 | 0.009 | 0.005 | 0.009 | 202 | 4.01 |
| 7.2 | 0.033 | 0.000 | 0.000 | 0.007 | 0.082 | 0.001 | 0.003 | 0.001 | 0.002 | 122 | 2.43 |
| 7.4 | 0.002 | 0.000 | 0.000 | 0.000 | 0.004 | 0.000 | 0.000 | 0.000 | 0.000 | 41 | 0.813 |
| 15.8 | 0.000 | 0.000 | 0.000 | 0.013 | 0.000 | 0.000 | 0.000 | 0.000 | 0.000 | 245 | 8.77 |
| 16.0 | 0.000 | 0.005 | 0.002 | 0.294 | 0.001 | 0.000 | 0.000 | 0.002 | 0.002 | 806 | 28.9 |
| 16.2 | 0.001 | 0.025 | 0.010 | 1.401 | 0.006 | 0.000 | 0.004 | 0.010 | 0.008 | 1510 | 54 |
| 16.4 | 0.002 | 0.028 | 0.011 | 1.560 | 0.007 | 0.000 | 0.008 | 0.010 | 0.008 | 1670 | 59.9 |
| 16.6 | 0.011 | 0.008 | 0.003 | 0.606 | 0.004 | 0.000 | 0.004 | 0.003 | 0.003 | 1250 | 44.6 |
| 16.8 | 0.028 | 0.001 | 0.000 | 0.528 | 0.005 | 0.000 | 0.003 | 0.003 | 0.002 | 807 | 28.9 |
| 17.0 | 0.020 | 0.000 | 0.000 | 0.360 | 0.003 | 0.000 | 0.003 | 0.001 | 0.001 | 498 | 17.8 |
| 17.2 | 0.005 | 0.000 | 0.000 | 0.085 | 0.001 | 0.000 | 0.001 | 0.000 | 0.000 | 234 | 8.38 |
| 17.4 | 0.000 | 0.000 | 0.000 | 0.006 | 0.000 | 0.000 | 0.000 | 0.000 | 0.000 | 71 | 2.54 |

The peaks at 1.5 keV are below. A peak's place in LAK is the energy that has the same share of the electrons above it.

| Phase | Binding energy (eV) | In LAK (eV) | Height (b/eV per atom) | Made of |
| --- | --- | --- | --- | --- |
| AlCuCl4 | 0.3 ± <0.1 | 0.3 | 1430 | Cu d 94% |
| AlCuCl4 | 4.0 ± 0.2 | 4.2 | 528 | Cl p 78%, Cu d 16% |
| AlCuCl4 | 6.9 ± 0.2 | 7.1 | 209 | Cl p 53%, Al s 29%, Cl s 13% |
| AlCuCl4 | 16.3 ± 0.4 | 16.7 | 1690 | Cl s 99% |

### AlPCl8, a competing phase

In r²SCAN, on a 5×2×2 mesh, the highest filled level is at 0.0453 eV. The settings and the last cycles are below, and then, as a sample of VASP's projections, those of the highest filled band at the first k-point. The atoms are 4 Al, 4 P, 32 Cl, in that order.

```
ENCUT = 500
ISMEAR = 0
SIGMA = 0.03
METAGGA = R2SCAN
LORBIT = 1
RWIGS = 1.21 1.1 1.1

       N       E                     dE             d eps       ncg     rms          rms(c)
DAV:   6    -0.305198697798E+03   -0.97937E-04   -0.64096E-04  4520   0.610E-02    0.421E-02
DAV:   7    -0.305198700974E+03   -0.31758E-05   -0.67365E-05  2832   0.240E-02
   1 F= -.30519870E+03 E0= -.30519870E+03  d E =-.797968E-15

band   128 # energy   -0.16332300 # occ.  2.00000000
ion      s     py     pz     px    dxy    dyz    dz2    dxz  x2-y2    tot
    1  0.000  0.000  0.000  0.000  0.000  0.000  0.000  0.000  0.000  0.001
    2  0.000  0.000  0.000  0.000  0.000  0.000  0.000  0.000  0.000  0.001
    3  0.000  0.000  0.000  0.000  0.000  0.000  0.000  0.000  0.000  0.001
    4  0.000  0.000  0.000  0.000  0.000  0.000  0.000  0.000  0.000  0.001
    5  0.000  0.000  0.000  0.000  0.000  0.000  0.000  0.000  0.000  0.000
    6  0.000  0.000  0.000  0.000  0.000  0.000  0.000  0.000  0.000  0.000
    7  0.000  0.000  0.000  0.000  0.000  0.000  0.000  0.000  0.000  0.000
    8  0.000  0.000  0.000  0.000  0.000  0.000  0.000  0.000  0.000  0.000
    9  0.000  0.040  0.024  0.000  0.000  0.000  0.000  0.000  0.000  0.065
   10  0.000  0.040  0.024  0.000  0.000  0.000  0.000  0.000  0.000  0.065
   11  0.000  0.040  0.024  0.000  0.000  0.000  0.000  0.000  0.000  0.065
   12  0.000  0.040  0.024  0.000  0.000  0.000  0.000  0.000  0.000  0.065
   13  0.000  0.040  0.024  0.000  0.000  0.000  0.000  0.000  0.000  0.065
   14  0.000  0.040  0.024  0.000  0.000  0.000  0.000  0.000  0.000  0.065
   15  0.000  0.040  0.024  0.000  0.000  0.000  0.000  0.000  0.000  0.065
   16  0.000  0.040  0.024  0.000  0.000  0.000  0.000  0.000  0.000  0.065
   17  0.000  0.000  0.005  0.000  0.000  0.000  0.000  0.000  0.000  0.005
   18  0.000  0.000  0.005  0.000  0.000  0.000  0.000  0.000  0.000  0.005
   19  0.000  0.000  0.005  0.000  0.000  0.000  0.000  0.000  0.000  0.005
   20  0.000  0.000  0.005  0.000  0.000  0.000  0.000  0.000  0.000  0.005
   21  0.000  0.000  0.021  0.000  0.000  0.000  0.000  0.000  0.000  0.021
   22  0.000  0.000  0.021  0.000  0.000  0.000  0.000  0.000  0.000  0.021
   23  0.000  0.000  0.021  0.000  0.000  0.000  0.000  0.000  0.000  0.021
   24  0.000  0.000  0.021  0.000  0.000  0.000  0.000  0.000  0.000  0.021
   25  0.000  0.000  0.000  0.001  0.000  0.000  0.000  0.000  0.000  0.001
   26  0.000  0.000  0.000  0.001  0.000  0.000  0.000  0.000  0.000  0.001
   27  0.000  0.000  0.000  0.001  0.000  0.000  0.000  0.000  0.000  0.001
   28  0.000  0.000  0.000  0.001  0.000  0.000  0.000  0.000  0.000  0.001
   29  0.000  0.000  0.000  0.001  0.000  0.000  0.000  0.000  0.000  0.001
   30  0.000  0.000  0.000  0.001  0.000  0.000  0.000  0.000  0.000  0.001
   31  0.000  0.000  0.000  0.001  0.000  0.000  0.000  0.000  0.000  0.001
   32  0.000  0.000  0.000  0.001  0.000  0.000  0.000  0.000  0.000  0.001
   33  0.000  0.002  0.000  0.000  0.000  0.000  0.000  0.000  0.000  0.002
   34  0.000  0.002  0.000  0.000  0.000  0.000  0.000  0.000  0.000  0.002
   35  0.000  0.002  0.000  0.000  0.000  0.000  0.000  0.000  0.000  0.002
   36  0.000  0.002  0.000  0.000  0.000  0.000  0.000  0.000  0.000  0.002
   37  0.000  0.002  0.000  0.000  0.000  0.000  0.000  0.000  0.000  0.002
   38  0.000  0.002  0.000  0.000  0.000  0.000  0.000  0.000  0.000  0.002
   39  0.000  0.002  0.000  0.000  0.000  0.000  0.000  0.000  0.000  0.002
   40  0.000  0.002  0.000  0.000  0.000  0.000  0.000  0.000  0.000  0.002
tot    0.001  0.337  0.300  0.008  0.000  0.002  0.000  0.001  0.000  0.650
```

In LAK, on a 5×2×2 mesh, the highest filled level is at -0.0333 eV. The settings and the last cycles are below, and then, as a sample of VASP's projections, those of the highest filled band at the first k-point. The atoms are 4 Al, 4 P, 32 Cl, in that order.

```
ENCUT = 500
ISMEAR = 0
SIGMA = 0.03
METAGGA = LAK
LORBIT = 1
RWIGS = 1.21 1.1 1.1

       N       E                     dE             d eps       ncg     rms          rms(c)
DAV:   7    -0.560463724872E+02   -0.21501E-03   -0.41644E-04  4448   0.613E-02    0.492E-02
DAV:   8    -0.560463720357E+02    0.45153E-06   -0.34629E-05  2648   0.185E-02
   1 F= -.56046372E+02 E0= -.56046372E+02  d E =-.541476E-13

band   128 # energy   -0.24410014 # occ.  2.00000000
ion      s     py     pz     px    dxy    dyz    dz2    dxz  x2-y2    tot
    1  0.000  0.000  0.000  0.000  0.000  0.000  0.000  0.000  0.000  0.001
    2  0.000  0.000  0.000  0.000  0.000  0.000  0.000  0.000  0.000  0.001
    3  0.000  0.000  0.000  0.000  0.000  0.000  0.000  0.000  0.000  0.001
    4  0.000  0.000  0.000  0.000  0.000  0.000  0.000  0.000  0.000  0.001
    5  0.000  0.000  0.000  0.000  0.000  0.000  0.000  0.000  0.000  0.000
    6  0.000  0.000  0.000  0.000  0.000  0.000  0.000  0.000  0.000  0.000
    7  0.000  0.000  0.000  0.000  0.000  0.000  0.000  0.000  0.000  0.000
    8  0.000  0.000  0.000  0.000  0.000  0.000  0.000  0.000  0.000  0.000
    9  0.000  0.040  0.024  0.000  0.000  0.000  0.000  0.000  0.000  0.065
   10  0.000  0.040  0.024  0.000  0.000  0.000  0.000  0.000  0.000  0.065
   11  0.000  0.040  0.024  0.000  0.000  0.000  0.000  0.000  0.000  0.065
   12  0.000  0.040  0.024  0.000  0.000  0.000  0.000  0.000  0.000  0.065
   13  0.000  0.040  0.024  0.000  0.000  0.000  0.000  0.000  0.000  0.065
   14  0.000  0.040  0.024  0.000  0.000  0.000  0.000  0.000  0.000  0.065
   15  0.000  0.040  0.024  0.000  0.000  0.000  0.000  0.000  0.000  0.065
   16  0.000  0.040  0.024  0.000  0.000  0.000  0.000  0.000  0.000  0.065
   17  0.000  0.000  0.005  0.000  0.000  0.000  0.000  0.000  0.000  0.005
   18  0.000  0.000  0.005  0.000  0.000  0.000  0.000  0.000  0.000  0.005
   19  0.000  0.000  0.005  0.000  0.000  0.000  0.000  0.000  0.000  0.005
   20  0.000  0.000  0.005  0.000  0.000  0.000  0.000  0.000  0.000  0.005
   21  0.000  0.000  0.020  0.000  0.000  0.000  0.000  0.000  0.000  0.020
   22  0.000  0.000  0.020  0.000  0.000  0.000  0.000  0.000  0.000  0.020
   23  0.000  0.000  0.020  0.000  0.000  0.000  0.000  0.000  0.000  0.020
   24  0.000  0.000  0.020  0.000  0.000  0.000  0.000  0.000  0.000  0.020
   25  0.000  0.000  0.000  0.001  0.000  0.000  0.000  0.000  0.000  0.001
   26  0.000  0.000  0.000  0.001  0.000  0.000  0.000  0.000  0.000  0.001
   27  0.000  0.000  0.000  0.001  0.000  0.000  0.000  0.000  0.000  0.001
   28  0.000  0.000  0.000  0.001  0.000  0.000  0.000  0.000  0.000  0.001
   29  0.000  0.000  0.000  0.001  0.000  0.000  0.000  0.000  0.000  0.001
   30  0.000  0.000  0.000  0.001  0.000  0.000  0.000  0.000  0.000  0.001
   31  0.000  0.000  0.000  0.001  0.000  0.000  0.000  0.000  0.000  0.001
   32  0.000  0.000  0.000  0.001  0.000  0.000  0.000  0.000  0.000  0.001
   33  0.000  0.002  0.000  0.000  0.000  0.000  0.000  0.000  0.000  0.002
   34  0.000  0.002  0.000  0.000  0.000  0.000  0.000  0.000  0.000  0.002
   35  0.000  0.002  0.000  0.000  0.000  0.000  0.000  0.000  0.000  0.002
   36  0.000  0.002  0.000  0.000  0.000  0.000  0.000  0.000  0.000  0.002
   37  0.000  0.002  0.000  0.000  0.000  0.000  0.000  0.000  0.000  0.002
   38  0.000  0.002  0.000  0.000  0.000  0.000  0.000  0.000  0.000  0.002
   39  0.000  0.002  0.000  0.000  0.000  0.000  0.000  0.000  0.000  0.002
   40  0.000  0.002  0.000  0.000  0.000  0.000  0.000  0.000  0.000  0.002
tot    0.001  0.339  0.296  0.008  0.000  0.002  0.000  0.001  0.000  0.649
```

The filled states of r²SCAN, per eV and atom, summed from VASP's projections with a Gaussian of standard deviation 0.15 eV, and the two spectra in barns per eV and atom, are below. Rows with next to no filled states are left out.

| Binding energy (eV) | Al s | Al p | Al d | P s | P p | P d | Cl s | Cl p | Cl d | At 1.5 keV | At 6 keV |
| --- | --- | --- | --- | --- | --- | --- | --- | --- | --- | --- | --- |
| -0.4 | 0.000 | 0.000 | 0.000 | 0.000 | 0.000 | 0.000 | 0.000 | 0.002 | 0.000 | 17.4 | 0.18 |
| -0.2 | 0.000 | 0.000 | 0.000 | 0.000 | 0.000 | 0.000 | 0.000 | 0.047 | 0.000 | 71.3 | 0.741 |
| 0.0 | 0.000 | 0.000 | 0.001 | 0.000 | 0.000 | 0.000 | 0.000 | 0.281 | 0.000 | 187 | 1.94 |
| 0.2 | 0.000 | 0.001 | 0.002 | 0.001 | 0.001 | 0.000 | 0.001 | 0.741 | 0.001 | 323 | 3.37 |
| 0.4 | 0.000 | 0.001 | 0.006 | 0.001 | 0.001 | 0.001 | 0.002 | 0.835 | 0.001 | 402 | 4.21 |
| 0.6 | 0.000 | 0.002 | 0.014 | 0.000 | 0.001 | 0.001 | 0.002 | 0.748 | 0.001 | 427 | 4.49 |
| 0.8 | 0.000 | 0.002 | 0.020 | 0.001 | 0.002 | 0.002 | 0.003 | 0.889 | 0.001 | 431 | 4.57 |
| 1.0 | 0.000 | 0.002 | 0.018 | 0.001 | 0.002 | 0.001 | 0.005 | 0.844 | 0.002 | 374 | 4 |
| 1.2 | 0.000 | 0.001 | 0.009 | 0.001 | 0.002 | 0.001 | 0.003 | 0.432 | 0.001 | 241 | 2.59 |
| 1.4 | 0.000 | 0.000 | 0.001 | 0.000 | 0.000 | 0.000 | 0.001 | 0.072 | 0.000 | 114 | 1.24 |
| 1.6 | 0.000 | 0.003 | 0.000 | 0.000 | 0.000 | 0.000 | 0.000 | 0.028 | 0.000 | 89.1 | 0.987 |
| 1.8 | 0.000 | 0.024 | 0.003 | 0.000 | 0.000 | 0.000 | 0.004 | 0.233 | 0.001 | 186 | 2.06 |
| 2.0 | 0.000 | 0.059 | 0.006 | 0.000 | 0.001 | 0.001 | 0.009 | 0.675 | 0.003 | 349 | 3.82 |
| 2.2 | 0.001 | 0.060 | 0.006 | 0.000 | 0.001 | 0.001 | 0.008 | 1.022 | 0.002 | 465 | 5.04 |
| 2.4 | 0.001 | 0.044 | 0.004 | 0.000 | 0.001 | 0.001 | 0.006 | 1.008 | 0.001 | 441 | 4.74 |
| 2.6 | 0.000 | 0.024 | 0.002 | 0.000 | 0.001 | 0.001 | 0.003 | 0.514 | 0.001 | 293 | 3.14 |
| 2.8 | 0.000 | 0.005 | 0.000 | 0.000 | 0.000 | 0.000 | 0.001 | 0.108 | 0.000 | 152 | 1.63 |
| 3.0 | 0.000 | 0.000 | 0.000 | 0.000 | 0.000 | 0.003 | 0.000 | 0.063 | 0.000 | 143 | 1.55 |
| 3.2 | 0.004 | 0.001 | 0.000 | 0.000 | 0.000 | 0.024 | 0.003 | 0.481 | 0.002 | 268 | 2.91 |
| 3.4 | 0.006 | 0.002 | 0.000 | 0.000 | 0.001 | 0.048 | 0.005 | 0.973 | 0.005 | 390 | 4.25 |
| 3.6 | 0.006 | 0.002 | 0.000 | 0.000 | 0.000 | 0.036 | 0.003 | 0.795 | 0.005 | 392 | 4.41 |
| 3.8 | 0.020 | 0.001 | 0.000 | 0.000 | 0.000 | 0.020 | 0.006 | 0.498 | 0.003 | 312 | 3.93 |
| 4.0 | 0.067 | 0.000 | 0.000 | 0.000 | 0.000 | 0.006 | 0.018 | 0.303 | 0.003 | 228 | 3.43 |
| 4.2 | 0.059 | 0.000 | 0.000 | 0.000 | 0.000 | 0.002 | 0.016 | 0.177 | 0.002 | 144 | 2.49 |
| 4.4 | 0.011 | 0.000 | 0.000 | 0.000 | 0.000 | 0.000 | 0.003 | 0.032 | 0.000 | 65.1 | 1.2 |
| 4.6 | 0.000 | 0.000 | 0.000 | 0.000 | 0.000 | 0.000 | 0.000 | 0.001 | 0.000 | 18.1 | 0.341 |
| 6.2 | 0.000 | 0.000 | 0.000 | 0.000 | 0.008 | 0.000 | 0.002 | 0.019 | 0.001 | 94 | 1.47 |
| 6.4 | 0.000 | 0.000 | 0.000 | 0.000 | 0.108 | 0.002 | 0.032 | 0.263 | 0.008 | 241 | 3.75 |
| 6.6 | 0.000 | 0.000 | 0.000 | 0.000 | 0.273 | 0.005 | 0.082 | 0.667 | 0.020 | 339 | 5.28 |
| 6.8 | 0.000 | 0.000 | 0.000 | 0.000 | 0.134 | 0.003 | 0.041 | 0.329 | 0.010 | 262 | 4.08 |
| 7.0 | 0.000 | 0.000 | 0.000 | 0.000 | 0.013 | 0.000 | 0.004 | 0.032 | 0.001 | 111 | 1.73 |
| 7.2 | 0.000 | 0.000 | 0.000 | 0.000 | 0.000 | 0.000 | 0.000 | 0.001 | 0.000 | 26 | 0.405 |
| 9.6 | 0.000 | 0.000 | 0.000 | 0.001 | 0.000 | 0.000 | 0.001 | 0.001 | 0.000 | 48.2 | 1.5 |
| 9.8 | 0.000 | 0.000 | 0.000 | 0.029 | 0.000 | 0.000 | 0.033 | 0.025 | 0.002 | 146 | 4.54 |
| 10.0 | 0.000 | 0.000 | 0.000 | 0.120 | 0.000 | 0.000 | 0.137 | 0.104 | 0.006 | 239 | 7.45 |
| 10.2 | 0.000 | 0.000 | 0.000 | 0.086 | 0.000 | 0.000 | 0.098 | 0.074 | 0.005 | 212 | 6.61 |
| 10.4 | 0.000 | 0.000 | 0.000 | 0.010 | 0.000 | 0.000 | 0.012 | 0.009 | 0.001 | 102 | 3.18 |
| 10.6 | 0.000 | 0.000 | 0.000 | 0.000 | 0.000 | 0.000 | 0.000 | 0.000 | 0.000 | 26.5 | 0.826 |
| 12.8 | 0.000 | 0.000 | 0.000 | 0.000 | 0.000 | 0.000 | 0.001 | 0.000 | 0.000 | 52.3 | 1.88 |
| 13.0 | 0.000 | 0.001 | 0.000 | 0.000 | 0.000 | 0.000 | 0.034 | 0.000 | 0.000 | 242 | 8.7 |
| 13.2 | 0.000 | 0.007 | 0.003 | 0.000 | 0.000 | 0.000 | 0.372 | 0.002 | 0.000 | 640 | 23 |
| 13.4 | 0.001 | 0.020 | 0.008 | 0.000 | 0.000 | 0.000 | 1.014 | 0.004 | 0.000 | 976 | 35 |
| 13.6 | 0.001 | 0.013 | 0.005 | 0.000 | 0.000 | 0.000 | 0.705 | 0.003 | 0.000 | 906 | 32.5 |
| 13.8 | 0.008 | 0.002 | 0.001 | 0.000 | 0.000 | 0.000 | 0.245 | 0.002 | 0.000 | 623 | 22.3 |
| 14.0 | 0.022 | 0.000 | 0.000 | 0.000 | 0.000 | 0.000 | 0.363 | 0.004 | 0.000 | 428 | 15.3 |
| 14.2 | 0.010 | 0.000 | 0.000 | 0.000 | 0.000 | 0.000 | 0.169 | 0.002 | 0.000 | 262 | 9.36 |
| 14.4 | 0.001 | 0.000 | 0.000 | 0.000 | 0.000 | 0.000 | 0.014 | 0.000 | 0.000 | 104 | 3.7 |
| 16.0 | 0.000 | 0.000 | 0.000 | 0.000 | 0.000 | 0.000 | 0.001 | 0.000 | 0.000 | 78.3 | 2.77 |
| 16.2 | 0.000 | 0.000 | 0.000 | 0.000 | 0.004 | 0.001 | 0.053 | 0.001 | 0.000 | 333 | 11.8 |
| 16.4 | 0.000 | 0.000 | 0.000 | 0.000 | 0.041 | 0.009 | 0.569 | 0.013 | 0.002 | 773 | 27.3 |
| 16.6 | 0.000 | 0.000 | 0.000 | 0.000 | 0.080 | 0.017 | 1.095 | 0.025 | 0.004 | 976 | 34.5 |
| 16.8 | 0.000 | 0.000 | 0.000 | 0.000 | 0.028 | 0.006 | 0.385 | 0.009 | 0.001 | 672 | 23.8 |
| 17.0 | 0.000 | 0.000 | 0.000 | 0.000 | 0.002 | 0.000 | 0.025 | 0.001 | 0.000 | 252 | 8.93 |
| 18.6 | 0.000 | 0.000 | 0.000 | 0.004 | 0.000 | 0.000 | 0.008 | 0.001 | 0.000 | 88.8 | 3.06 |
| 18.8 | 0.000 | 0.000 | 0.000 | 0.050 | 0.000 | 0.000 | 0.107 | 0.011 | 0.002 | 221 | 7.61 |
| 19.0 | 0.000 | 0.000 | 0.000 | 0.118 | 0.000 | 0.000 | 0.252 | 0.026 | 0.004 | 298 | 10.2 |
| 19.2 | 0.000 | 0.000 | 0.000 | 0.047 | 0.000 | 0.000 | 0.100 | 0.010 | 0.002 | 216 | 7.45 |
| 19.4 | 0.000 | 0.000 | 0.000 | 0.003 | 0.000 | 0.000 | 0.007 | 0.001 | 0.000 | 85 | 2.93 |

The peaks at 1.5 keV are below. A peak's place in LAK is the energy that has the same share of the electrons above it.

| Phase | Binding energy (eV) | In LAK (eV) | Height (b/eV per atom) | Made of |
| --- | --- | --- | --- | --- |
| AlPCl8 | 0.7 ± <0.1 | 0.7 | 433 | Cl p 99% |
| AlPCl8 | 2.3 ± <0.1 | 2.3 | 473 | Cl p 96% |
| AlPCl8 | 3.5 ± <0.1 | 3.5 | 407 | Cl p 97% |
| AlPCl8 | 6.6 ± 0.1 | 6.7 | 339 | Cl p 63%, Cl s 21%, P p 16% |
| AlPCl8 | 10.1 ± 0.1 | 10.2 | 243 | Cl s 52%, P s 34%, Cl p 14% |
| AlPCl8 | 13.5 ± 0.2 | 13.7 | 993 | Cl s 99% |
| AlPCl8 | 16.6 ± 0.2 | 16.8 | 976 | Cl s 98% |
| AlPCl8 | 19.0 ± 0.3 | 19.3 | 298 | Cl s 72%, P s 25% |

### BPCl6, a competing phase

In r²SCAN, on a 4×3×3 mesh, the highest filled level is at 0.2043 eV. The settings and the last cycles are below, and then, as a sample of VASP's projections, those of the highest filled band at the first k-point. The atoms are 4 B, 4 P, 24 Cl, in that order.

```
ENCUT = 500
ISMEAR = 0
SIGMA = 0.03
METAGGA = R2SCAN
LORBIT = 1
RWIGS = 0.85 1.1 1.1

       N       E                     dE             d eps       ncg     rms          rms(c)
DAV:   6    -0.241384004609E+03   -0.57747E-04   -0.56724E-04  4072   0.721E-02    0.362E-02
DAV:   7    -0.241384001683E+03    0.29252E-05   -0.74998E-05  2328   0.311E-02
   1 F= -.24138400E+03 E0= -.24138400E+03  d E =-.336725E-20

band   100 # energy    0.14396541 # occ.  2.00000000
ion      s     py     pz     px    dxy    dyz    dz2    dxz  x2-y2    tot
    1  0.000  0.000  0.000  0.000  0.000  0.000  0.000  0.000  0.000  0.000
    2  0.000  0.000  0.000  0.000  0.000  0.000  0.000  0.000  0.000  0.000
    3  0.000  0.000  0.000  0.000  0.000  0.000  0.000  0.000  0.000  0.000
    4  0.000  0.000  0.000  0.000  0.000  0.000  0.000  0.000  0.000  0.000
    5  0.000  0.000  0.000  0.000  0.000  0.000  0.000  0.000  0.000  0.000
    6  0.000  0.000  0.000  0.000  0.000  0.000  0.000  0.000  0.000  0.000
    7  0.000  0.000  0.000  0.000  0.000  0.000  0.000  0.000  0.000  0.000
    8  0.000  0.000  0.000  0.000  0.000  0.000  0.000  0.000  0.000  0.000
    9  0.000  0.000  0.000  0.000  0.000  0.000  0.000  0.000  0.000  0.000
   10  0.000  0.000  0.000  0.000  0.000  0.000  0.000  0.000  0.000  0.000
   11  0.000  0.000  0.000  0.000  0.000  0.000  0.000  0.000  0.000  0.000
   12  0.000  0.000  0.000  0.000  0.000  0.000  0.000  0.000  0.000  0.000
   13  0.000  0.060  0.000  0.000  0.000  0.000  0.000  0.000  0.000  0.060
   14  0.000  0.060  0.000  0.000  0.000  0.000  0.000  0.000  0.000  0.060
   15  0.000  0.060  0.000  0.000  0.000  0.000  0.000  0.000  0.000  0.060
   16  0.000  0.060  0.000  0.000  0.000  0.000  0.000  0.000  0.000  0.060
   17  0.000  0.012  0.002  0.039  0.000  0.000  0.000  0.000  0.000  0.053
   18  0.000  0.012  0.002  0.039  0.000  0.000  0.000  0.000  0.000  0.053
   19  0.000  0.012  0.002  0.039  0.000  0.000  0.000  0.000  0.000  0.053
   20  0.000  0.012  0.002  0.039  0.000  0.000  0.000  0.000  0.000  0.053
   21  0.000  0.012  0.002  0.039  0.000  0.000  0.000  0.000  0.000  0.053
   22  0.000  0.012  0.002  0.039  0.000  0.000  0.000  0.000  0.000  0.053
   23  0.000  0.012  0.002  0.039  0.000  0.000  0.000  0.000  0.000  0.053
   24  0.000  0.012  0.002  0.039  0.000  0.000  0.000  0.000  0.000  0.053
   25  0.000  0.000  0.000  0.000  0.000  0.000  0.000  0.000  0.000  0.001
   26  0.000  0.000  0.000  0.000  0.000  0.000  0.000  0.000  0.000  0.001
   27  0.000  0.000  0.000  0.000  0.000  0.000  0.000  0.000  0.000  0.001
   28  0.000  0.000  0.000  0.000  0.000  0.000  0.000  0.000  0.000  0.001
   29  0.000  0.000  0.000  0.000  0.000  0.000  0.000  0.000  0.000  0.001
   30  0.000  0.000  0.000  0.000  0.000  0.000  0.000  0.000  0.000  0.001
   31  0.000  0.000  0.000  0.000  0.000  0.000  0.000  0.000  0.000  0.001
   32  0.000  0.000  0.000  0.000  0.000  0.000  0.000  0.000  0.000  0.001
tot    0.000  0.340  0.018  0.312  0.000  0.000  0.000  0.000  0.000  0.671
```

In LAK, on a 4×3×3 mesh, the highest filled level is at 0.1245 eV. The settings and the last cycles are below, and then, as a sample of VASP's projections, those of the highest filled band at the first k-point. The atoms are 4 B, 4 P, 24 Cl, in that order.

```
ENCUT = 500
ISMEAR = 0
SIGMA = 0.03
METAGGA = LAK
LORBIT = 1
RWIGS = 0.85 1.1 1.1

       N       E                     dE             d eps       ncg     rms          rms(c)
DAV:   5    -0.596918779841E+02   -0.20244E-03   -0.50480E-03  4432   0.217E-01    0.427E-01
DAV:   6    -0.596918981814E+02   -0.20197E-04   -0.28194E-04  3872   0.551E-02
   1 F= -.59691898E+02 E0= -.59691898E+02  d E =-.117028E-22

band   100 # energy    0.07402527 # occ.  2.00000000
ion      s     py     pz     px    dxy    dyz    dz2    dxz  x2-y2    tot
    1  0.000  0.000  0.000  0.000  0.000  0.000  0.000  0.000  0.000  0.000
    2  0.000  0.000  0.000  0.000  0.000  0.000  0.000  0.000  0.000  0.000
    3  0.000  0.000  0.000  0.000  0.000  0.000  0.000  0.000  0.000  0.000
    4  0.000  0.000  0.000  0.000  0.000  0.000  0.000  0.000  0.000  0.000
    5  0.000  0.000  0.000  0.000  0.000  0.000  0.000  0.000  0.000  0.000
    6  0.000  0.000  0.000  0.000  0.000  0.000  0.000  0.000  0.000  0.000
    7  0.000  0.000  0.000  0.000  0.000  0.000  0.000  0.000  0.000  0.000
    8  0.000  0.000  0.000  0.000  0.000  0.000  0.000  0.000  0.000  0.000
    9  0.000  0.000  0.000  0.000  0.000  0.000  0.000  0.000  0.000  0.000
   10  0.000  0.000  0.000  0.000  0.000  0.000  0.000  0.000  0.000  0.000
   11  0.000  0.000  0.000  0.000  0.000  0.000  0.000  0.000  0.000  0.000
   12  0.000  0.000  0.000  0.000  0.000  0.000  0.000  0.000  0.000  0.000
   13  0.000  0.060  0.000  0.000  0.000  0.000  0.000  0.000  0.000  0.060
   14  0.000  0.060  0.000  0.000  0.000  0.000  0.000  0.000  0.000  0.060
   15  0.000  0.060  0.000  0.000  0.000  0.000  0.000  0.000  0.000  0.060
   16  0.000  0.060  0.000  0.000  0.000  0.000  0.000  0.000  0.000  0.060
   17  0.000  0.012  0.002  0.039  0.000  0.000  0.000  0.000  0.000  0.053
   18  0.000  0.012  0.002  0.039  0.000  0.000  0.000  0.000  0.000  0.053
   19  0.000  0.012  0.002  0.039  0.000  0.000  0.000  0.000  0.000  0.053
   20  0.000  0.012  0.002  0.039  0.000  0.000  0.000  0.000  0.000  0.053
   21  0.000  0.012  0.002  0.039  0.000  0.000  0.000  0.000  0.000  0.053
   22  0.000  0.012  0.002  0.039  0.000  0.000  0.000  0.000  0.000  0.053
   23  0.000  0.012  0.002  0.039  0.000  0.000  0.000  0.000  0.000  0.053
   24  0.000  0.012  0.002  0.039  0.000  0.000  0.000  0.000  0.000  0.053
   25  0.000  0.000  0.000  0.000  0.000  0.000  0.000  0.000  0.000  0.001
   26  0.000  0.000  0.000  0.000  0.000  0.000  0.000  0.000  0.000  0.001
   27  0.000  0.000  0.000  0.000  0.000  0.000  0.000  0.000  0.000  0.001
   28  0.000  0.000  0.000  0.000  0.000  0.000  0.000  0.000  0.000  0.001
   29  0.000  0.000  0.000  0.000  0.000  0.000  0.000  0.000  0.000  0.001
   30  0.000  0.000  0.000  0.000  0.000  0.000  0.000  0.000  0.000  0.001
   31  0.000  0.000  0.000  0.000  0.000  0.000  0.000  0.000  0.000  0.001
   32  0.000  0.000  0.000  0.000  0.000  0.000  0.000  0.000  0.000  0.001
tot    0.000  0.339  0.018  0.311  0.000  0.000  0.000  0.000  0.000  0.669
```

The filled states of r²SCAN, per eV and atom, summed from VASP's projections with a Gaussian of standard deviation 0.15 eV, and the two spectra in barns per eV and atom, are below. Rows with next to no filled states are left out.

| Binding energy (eV) | B s | B p | P s | P p | P d | Cl s | Cl p | Cl d | At 1.5 keV | At 6 keV |
| --- | --- | --- | --- | --- | --- | --- | --- | --- | --- | --- |
| -0.4 | 0.000 | 0.000 | 0.000 | 0.000 | 0.000 | 0.000 | 0.003 | 0.000 | 29.4 | 0.343 |
| -0.2 | 0.000 | 0.001 | 0.003 | 0.004 | 0.000 | 0.000 | 0.078 | 0.000 | 107 | 1.24 |
| 0.0 | 0.000 | 0.005 | 0.015 | 0.022 | 0.002 | 0.000 | 0.453 | 0.000 | 231 | 2.67 |
| 0.2 | 0.000 | 0.008 | 0.021 | 0.033 | 0.003 | 0.001 | 0.691 | 0.001 | 327 | 3.74 |
| 0.4 | 0.000 | 0.005 | 0.011 | 0.017 | 0.002 | 0.001 | 0.609 | 0.000 | 359 | 3.99 |
| 0.6 | 0.000 | 0.005 | 0.005 | 0.008 | 0.001 | 0.001 | 0.756 | 0.000 | 348 | 3.77 |
| 0.8 | 0.000 | 0.003 | 0.003 | 0.004 | 0.001 | 0.001 | 0.500 | 0.000 | 317 | 3.38 |
| 1.0 | 0.000 | 0.002 | 0.001 | 0.002 | 0.001 | 0.001 | 0.522 | 0.001 | 311 | 3.29 |
| 1.2 | 0.000 | 0.003 | 0.001 | 0.002 | 0.002 | 0.002 | 0.753 | 0.001 | 315 | 3.32 |
| 1.4 | 0.000 | 0.002 | 0.000 | 0.001 | 0.001 | 0.001 | 0.465 | 0.000 | 287 | 3.01 |
| 1.6 | 0.000 | 0.003 | 0.000 | 0.001 | 0.003 | 0.000 | 0.433 | 0.000 | 280 | 2.92 |
| 1.8 | 0.000 | 0.007 | 0.000 | 0.002 | 0.009 | 0.001 | 0.626 | 0.001 | 320 | 3.34 |
| 2.0 | 0.001 | 0.013 | 0.000 | 0.003 | 0.013 | 0.002 | 0.777 | 0.001 | 344 | 3.61 |
| 2.2 | 0.001 | 0.015 | 0.001 | 0.003 | 0.012 | 0.002 | 0.585 | 0.002 | 307 | 3.25 |
| 2.4 | 0.001 | 0.012 | 0.000 | 0.002 | 0.010 | 0.002 | 0.357 | 0.002 | 264 | 2.84 |
| 2.6 | 0.001 | 0.012 | 0.000 | 0.002 | 0.017 | 0.004 | 0.517 | 0.003 | 266 | 2.88 |
| 2.8 | 0.001 | 0.011 | 0.000 | 0.002 | 0.021 | 0.005 | 0.615 | 0.004 | 252 | 2.73 |
| 3.0 | 0.001 | 0.005 | 0.000 | 0.001 | 0.010 | 0.002 | 0.308 | 0.002 | 175 | 1.91 |
| 3.2 | 0.000 | 0.002 | 0.000 | 0.000 | 0.002 | 0.001 | 0.058 | 0.000 | 108 | 1.24 |
| 3.4 | 0.000 | 0.023 | 0.000 | 0.001 | 0.002 | 0.005 | 0.123 | 0.002 | 130 | 1.63 |
| 3.6 | 0.000 | 0.086 | 0.000 | 0.003 | 0.006 | 0.019 | 0.460 | 0.007 | 200 | 2.56 |
| 3.8 | 0.000 | 0.090 | 0.000 | 0.002 | 0.006 | 0.020 | 0.494 | 0.008 | 203 | 2.6 |
| 4.0 | 0.000 | 0.026 | 0.000 | 0.001 | 0.002 | 0.005 | 0.142 | 0.002 | 128 | 1.64 |
| 4.2 | 0.001 | 0.003 | 0.000 | 0.003 | 0.000 | 0.001 | 0.023 | 0.001 | 74.9 | 0.973 |
| 4.4 | 0.008 | 0.016 | 0.002 | 0.026 | 0.000 | 0.006 | 0.121 | 0.004 | 86.9 | 1.15 |
| 4.6 | 0.015 | 0.030 | 0.004 | 0.048 | 0.001 | 0.011 | 0.234 | 0.007 | 103 | 1.37 |
| 4.8 | 0.007 | 0.013 | 0.001 | 0.020 | 0.000 | 0.005 | 0.101 | 0.003 | 77.6 | 1.04 |
| 5.0 | 0.001 | 0.001 | 0.000 | 0.002 | 0.000 | 0.001 | 0.011 | 0.000 | 55.8 | 0.787 |
| 5.2 | 0.000 | 0.000 | 0.000 | 0.016 | 0.001 | 0.005 | 0.044 | 0.001 | 106 | 1.58 |
| 5.4 | 0.000 | 0.003 | 0.000 | 0.116 | 0.004 | 0.033 | 0.313 | 0.007 | 215 | 3.21 |
| 5.6 | 0.000 | 0.004 | 0.000 | 0.189 | 0.007 | 0.052 | 0.514 | 0.012 | 262 | 3.91 |
| 5.8 | 0.000 | 0.002 | 0.000 | 0.078 | 0.003 | 0.021 | 0.213 | 0.005 | 187 | 2.8 |
| 6.0 | 0.001 | 0.000 | 0.000 | 0.008 | 0.000 | 0.003 | 0.022 | 0.001 | 97.5 | 1.6 |
| 6.2 | 0.014 | 0.001 | 0.001 | 0.013 | 0.000 | 0.013 | 0.037 | 0.001 | 95.1 | 1.89 |
| 6.4 | 0.059 | 0.003 | 0.002 | 0.054 | 0.001 | 0.055 | 0.160 | 0.006 | 138 | 2.87 |
| 6.6 | 0.053 | 0.003 | 0.002 | 0.047 | 0.001 | 0.048 | 0.141 | 0.005 | 129 | 2.7 |
| 6.8 | 0.009 | 0.000 | 0.000 | 0.008 | 0.000 | 0.008 | 0.025 | 0.001 | 67.9 | 1.41 |
| 7.0 | 0.000 | 0.000 | 0.000 | 0.000 | 0.000 | 0.000 | 0.001 | 0.000 | 19.7 | 0.409 |
| 9.2 | 0.000 | 0.000 | 0.002 | 0.000 | 0.000 | 0.002 | 0.001 | 0.000 | 56.5 | 1.79 |
| 9.4 | 0.002 | 0.002 | 0.043 | 0.001 | 0.000 | 0.037 | 0.022 | 0.001 | 167 | 5.31 |
| 9.6 | 0.007 | 0.007 | 0.163 | 0.002 | 0.000 | 0.140 | 0.083 | 0.005 | 274 | 8.69 |
| 9.8 | 0.005 | 0.005 | 0.125 | 0.002 | 0.000 | 0.106 | 0.064 | 0.004 | 248 | 7.87 |
| 10.0 | 0.001 | 0.001 | 0.021 | 0.000 | 0.000 | 0.017 | 0.011 | 0.001 | 125 | 3.96 |
| 10.2 | 0.000 | 0.000 | 0.001 | 0.000 | 0.000 | 0.001 | 0.000 | 0.000 | 35.1 | 1.11 |
| 13.6 | 0.000 | 0.000 | 0.000 | 0.000 | 0.000 | 0.011 | 0.000 | 0.000 | 170 | 6.11 |
| 13.8 | 0.000 | 0.008 | 0.000 | 0.000 | 0.000 | 0.234 | 0.002 | 0.000 | 503 | 18.1 |
| 14.0 | 0.000 | 0.029 | 0.000 | 0.000 | 0.000 | 0.898 | 0.008 | 0.001 | 810 | 29.1 |
| 14.2 | 0.000 | 0.020 | 0.000 | 0.000 | 0.000 | 0.615 | 0.005 | 0.001 | 708 | 25.5 |
| 14.4 | 0.000 | 0.002 | 0.000 | 0.000 | 0.000 | 0.076 | 0.001 | 0.000 | 338 | 12.1 |
| 14.6 | 0.000 | 0.000 | 0.000 | 0.000 | 0.000 | 0.002 | 0.000 | 0.000 | 96.9 | 3.48 |
| 14.8 | 0.000 | 0.000 | 0.000 | 0.000 | 0.000 | 0.002 | 0.000 | 0.000 | 72.9 | 2.58 |
| 15.0 | 0.006 | 0.000 | 0.000 | 0.001 | 0.000 | 0.065 | 0.002 | 0.000 | 220 | 7.76 |
| 15.2 | 0.033 | 0.001 | 0.000 | 0.004 | 0.000 | 0.352 | 0.012 | 0.002 | 499 | 17.6 |
| 15.4 | 0.031 | 0.001 | 0.000 | 0.014 | 0.003 | 0.518 | 0.015 | 0.002 | 808 | 28.6 |
| 15.6 | 0.006 | 0.000 | 0.000 | 0.048 | 0.011 | 0.892 | 0.016 | 0.002 | 967 | 34.3 |
| 15.8 | 0.001 | 0.000 | 0.000 | 0.036 | 0.008 | 0.648 | 0.011 | 0.001 | 770 | 27.3 |
| 16.0 | 0.000 | 0.000 | 0.000 | 0.005 | 0.001 | 0.091 | 0.002 | 0.000 | 365 | 13 |
| 16.2 | 0.000 | 0.000 | 0.000 | 0.000 | 0.000 | 0.002 | 0.000 | 0.000 | 97.5 | 3.46 |
| 17.0 | 0.000 | 0.000 | 0.000 | 0.000 | 0.000 | 0.001 | 0.000 | 0.000 | 51.7 | 1.79 |
| 17.2 | 0.000 | 0.000 | 0.014 | 0.001 | 0.000 | 0.043 | 0.003 | 0.000 | 180 | 6.23 |
| 17.4 | 0.001 | 0.000 | 0.088 | 0.004 | 0.001 | 0.262 | 0.019 | 0.003 | 338 | 11.7 |
| 17.6 | 0.002 | 0.000 | 0.093 | 0.005 | 0.001 | 0.279 | 0.020 | 0.003 | 346 | 12 |
| 17.8 | 0.000 | 0.000 | 0.017 | 0.001 | 0.000 | 0.052 | 0.004 | 0.001 | 192 | 6.65 |
| 18.0 | 0.000 | 0.000 | 0.001 | 0.000 | 0.000 | 0.002 | 0.000 | 0.000 | 57.7 | 2 |

The peaks at 1.5 keV are below. A peak's place in LAK is the energy that has the same share of the electrons above it.

| Phase | Binding energy (eV) | In LAK (eV) | Height (b/eV per atom) | Made of |
| --- | --- | --- | --- | --- |
| BPCl6 | 0.4 ± <0.1 | 0.4 | 359 | Cl p 95% |
| BPCl6 | 2.0 ± <0.1 | 2.0 | 344 | Cl p 99% |
| BPCl6 | 3.7 ± <0.1 | 3.7 | 215 | Cl p 90% |
| BPCl6 | 4.6 ± <0.1 | 4.6 | 103 | Cl p 75% |
| BPCl6 | 5.6 ± 0.1 | 5.7 | 262 | Cl p 66%, Cl s 19%, P p 15% |
| BPCl6 | 6.5 ± 0.1 | 6.6 | 143 | Cl p 41%, Cl s 39%, B s 10% |
| BPCl6 | 9.7 ± 0.1 | 9.8 | 281 | Cl s 47%, P s 41%, Cl p 10% |
| BPCl6 | 14.1 ± 0.2 | 14.3 | 817 | Cl s 100% |
| BPCl6 | 15.6 ± 0.2 | 15.8 | 967 | Cl s 98% |
| BPCl6 | 17.5 ± 0.3 | 17.8 | 369 | Cl s 78%, P s 20% |

### CoCl2, a competing phase

In r²SCAN+U, on a 9×9×5 mesh, the highest filled level is at 2.0852 eV. The settings and the last cycles are below, and then, as a sample of VASP's projections, those of the highest filled band of spin up at the first k-point. The atoms are 2 Cl, 1 Co, in that order.

```
ENCUT = 500
ISMEAR = 0
SIGMA = 0.03
ISPIN = 2
LDAU = True
LDAUL = -1 2
LDAUU = 0.0 2.7
METAGGA = R2SCAN
LORBIT = 1
RWIGS = 1.1 1.26

       N       E                     dE             d eps       ncg     rms          rms(c)
DAV:  21    -0.285055958980E+02   -0.56732E-05   -0.23029E-06  3286   0.492E-02    0.319E-03
DAV:  22    -0.285055954769E+02    0.42114E-06   -0.62694E-07  3248   0.243E-02
   1 F= -.28505595E+02 E0= -.28505595E+02  d E =-.713756E-21  mag=     3.0000

band    17 # energy    2.00193496 # occ.  1.00000000
ion      s     py     pz     px    dxy    dyz    dz2    dxz  x2-y2  fy3x2   fxyz   fyz2    fz3   fxz2   fzx2    fx3    tot
    1  0.000  0.064  0.000  0.205  0.000  0.000  0.000  0.000  0.000  0.000  0.000  0.000  0.000  0.000  0.000  0.000  0.269
    2  0.000  0.064  0.000  0.205  0.000  0.000  0.000  0.000  0.000  0.000  0.000  0.000  0.000  0.000  0.000  0.000  0.269
    3 -0.000  0.000  0.000  0.000  0.142  0.015  0.000  0.049  0.044  0.000  0.000  0.000  0.000  0.000  0.000  0.000  0.250
tot   -0.000  0.128  0.000  0.410  0.142  0.015  0.000  0.049  0.044  0.000  0.000  0.000  0.000  0.000  0.000  0.000  0.788
```

In LAK+U, on a 9×9×5 mesh, the highest filled level is at 2.0873 eV. The settings and the last cycles are below, and then, as a sample of VASP's projections, those of the highest filled band of spin up at the first k-point. The atoms are 2 Cl, 1 Co, in that order.

```
ENCUT = 500
ISMEAR = 0
SIGMA = 0.03
ISPIN = 2
LDAU = True
LDAUL = -1 2
LDAUU = 0.0 2.7
METAGGA = LAK
LORBIT = 1
RWIGS = 1.1 1.26

       N       E                     dE             d eps       ncg     rms          rms(c)
DAV:  21     0.340667714689E+01   -0.36628E-05   -0.26861E-06  3584   0.365E-02    0.122E-03
DAV:  22     0.340667692496E+01   -0.22193E-06   -0.68082E-07  3816   0.317E-02
   1 F= 0.34066769E+01 E0= 0.34066769E+01  d E =-.151108E-55  mag=     3.0000

band    17 # energy    1.99499031 # occ.  1.00000000
ion      s     py     pz     px    dxy    dyz    dz2    dxz  x2-y2  fy3x2   fxyz   fyz2    fz3   fxz2   fzx2    fx3    tot
    1  0.000  0.198  0.000  0.069  0.000  0.000  0.000  0.000  0.000  0.000  0.000  0.000  0.000  0.000  0.000  0.000  0.267
    2  0.000  0.198  0.000  0.069  0.000  0.000  0.000  0.000  0.000  0.000  0.000  0.000  0.000  0.000  0.000  0.000  0.267
    3  0.000  0.000  0.000  0.000  0.048  0.050  0.000  0.017  0.139  0.000  0.000  0.000  0.000  0.000  0.000  0.000  0.254
tot    0.000  0.396  0.000  0.137  0.048  0.051  0.000  0.018  0.139  0.000  0.000  0.000  0.000  0.000  0.000  0.000  0.789
```

The filled states of r²SCAN+U, per eV and atom, summed from VASP's projections with a Gaussian of standard deviation 0.15 eV, and the two spectra in barns per eV and atom, are below. Rows with next to no filled states are left out.

| Binding energy (eV) | Cl s | Cl p | Cl d | Co s | Co p | Co d | At 1.5 keV | At 6 keV |
| --- | --- | --- | --- | --- | --- | --- | --- | --- |
| -0.4 | 0.000 | 0.001 | 0.000 | 0.000 | 0.000 | 0.001 | 23.9 | 0.179 |
| -0.2 | 0.000 | 0.029 | 0.000 | 0.000 | 0.000 | 0.019 | 111 | 0.816 |
| 0.0 | 0.000 | 0.222 | 0.000 | 0.000 | 0.001 | 0.211 | 317 | 2.29 |
| 0.2 | 0.002 | 0.617 | 0.002 | 0.000 | 0.004 | 0.727 | 567 | 4.08 |
| 0.4 | 0.003 | 0.676 | 0.003 | 0.002 | 0.007 | 0.866 | 681 | 4.9 |
| 0.6 | 0.004 | 0.462 | 0.003 | 0.004 | 0.006 | 0.715 | 609 | 4.45 |
| 0.8 | 0.004 | 0.352 | 0.003 | 0.004 | 0.006 | 0.479 | 460 | 3.54 |
| 1.0 | 0.002 | 0.312 | 0.001 | 0.001 | 0.007 | 0.173 | 344 | 2.92 |
| 1.2 | 0.002 | 0.392 | 0.001 | 0.000 | 0.012 | 0.113 | 324 | 2.99 |
| 1.4 | 0.003 | 0.515 | 0.001 | 0.001 | 0.016 | 0.182 | 380 | 3.54 |
| 1.6 | 0.005 | 0.555 | 0.002 | 0.002 | 0.018 | 0.274 | 462 | 4.21 |
| 1.8 | 0.005 | 0.609 | 0.002 | 0.003 | 0.022 | 0.382 | 550 | 4.92 |
| 2.0 | 0.005 | 0.717 | 0.004 | 0.004 | 0.028 | 0.463 | 634 | 5.61 |
| 2.2 | 0.004 | 0.790 | 0.004 | 0.008 | 0.031 | 0.537 | 680 | 5.99 |
| 2.4 | 0.004 | 0.696 | 0.004 | 0.010 | 0.030 | 0.539 | 664 | 5.78 |
| 2.6 | 0.004 | 0.537 | 0.004 | 0.009 | 0.029 | 0.583 | 591 | 5.05 |
| 2.8 | 0.004 | 0.386 | 0.003 | 0.009 | 0.023 | 0.504 | 470 | 4.05 |
| 3.0 | 0.004 | 0.220 | 0.002 | 0.009 | 0.012 | 0.259 | 349 | 3.23 |
| 3.2 | 0.005 | 0.234 | 0.002 | 0.014 | 0.013 | 0.212 | 289 | 3.03 |
| 3.4 | 0.009 | 0.268 | 0.002 | 0.015 | 0.016 | 0.186 | 292 | 3.39 |
| 3.6 | 0.012 | 0.330 | 0.002 | 0.016 | 0.021 | 0.165 | 333 | 4.08 |
| 3.8 | 0.016 | 0.415 | 0.003 | 0.026 | 0.025 | 0.245 | 392 | 4.84 |
| 4.0 | 0.016 | 0.374 | 0.003 | 0.036 | 0.017 | 0.360 | 440 | 5.26 |
| 4.2 | 0.013 | 0.282 | 0.003 | 0.037 | 0.008 | 0.476 | 482 | 5.41 |
| 4.4 | 0.013 | 0.311 | 0.004 | 0.042 | 0.006 | 0.581 | 546 | 5.63 |
| 4.6 | 0.010 | 0.359 | 0.005 | 0.038 | 0.007 | 0.801 | 601 | 5.68 |
| 4.8 | 0.007 | 0.359 | 0.006 | 0.033 | 0.006 | 0.884 | 549 | 4.92 |
| 5.0 | 0.003 | 0.198 | 0.003 | 0.022 | 0.003 | 0.415 | 361 | 3.25 |
| 5.2 | 0.001 | 0.049 | 0.001 | 0.007 | 0.000 | 0.074 | 158 | 1.49 |
| 5.4 | 0.000 | 0.005 | 0.000 | 0.001 | 0.000 | 0.006 | 44.5 | 0.454 |
| 13.8 | 0.007 | 0.000 | 0.000 | 0.000 | 0.000 | 0.000 | 133 | 4.76 |
| 14.0 | 0.152 | 0.000 | 0.000 | 0.000 | 0.001 | 0.002 | 475 | 17 |
| 14.2 | 0.745 | 0.002 | 0.000 | 0.001 | 0.006 | 0.011 | 1050 | 37.5 |
| 14.4 | 1.315 | 0.003 | 0.000 | 0.002 | 0.013 | 0.019 | 1500 | 53.5 |
| 14.6 | 1.171 | 0.004 | 0.000 | 0.005 | 0.014 | 0.014 | 1450 | 52 |
| 14.8 | 0.621 | 0.003 | 0.000 | 0.007 | 0.008 | 0.004 | 1050 | 37.5 |
| 15.0 | 0.369 | 0.002 | 0.000 | 0.009 | 0.004 | 0.001 | 656 | 23.6 |
| 15.2 | 0.268 | 0.002 | 0.000 | 0.009 | 0.002 | 0.000 | 412 | 14.9 |
| 15.4 | 0.159 | 0.001 | 0.000 | 0.007 | 0.001 | 0.000 | 245 | 8.87 |
| 15.6 | 0.051 | 0.000 | 0.000 | 0.002 | 0.000 | 0.000 | 116 | 4.2 |
| 15.8 | 0.006 | 0.000 | 0.000 | 0.000 | 0.000 | 0.000 | 38.2 | 1.39 |

The peaks at 1.5 keV are below. A peak's place in LAK is the energy that has the same share of the electrons above it.

| Phase | Binding energy (eV) | In LAK (eV) | Height (b/eV per atom) | Made of |
| --- | --- | --- | --- | --- |
| CoCl2 | 0.4 ± 0.1 | 0.3 | 681 | Co d 55%, Cl p 43% |
| CoCl2 | 2.2 ± <0.1 | 2.2 | 680 | Cl p 56%, Co d 39% |
| CoCl2 | 4.6 ± <0.1 | 4.6 | 601 | Co d 62%, Cl p 29% |
| CoCl2 | 14.5 ± 0.2 | 14.7 | 1540 | Cl s 99% |

### BCl3, a competing phase

In r²SCAN, on a 5×5×4 mesh, the highest filled level is at -0.9357 eV. The settings and the last cycles are below, and then, as a sample of VASP's projections, those of the highest filled band at the first k-point. The atoms are 2 B, 6 Cl, in that order.

```
ENCUT = 500
ISMEAR = 0
SIGMA = 0.03
METAGGA = R2SCAN
LORBIT = 1
RWIGS = 0.85 1.1

       N       E                     dE             d eps       ncg     rms          rms(c)
DAV:   5    -0.597954440896E+02   -0.21670E-04   -0.63253E-05  1136   0.514E-02    0.215E-02
DAV:   6    -0.597954475810E+02   -0.34914E-05   -0.15551E-05   880   0.228E-02
   1 F= -.59795448E+02 E0= -.59795448E+02  d E =-.268845E-14

band    24 # energy   -1.48766562 # occ.  2.00000000
ion      s     py     pz     px    dxy    dyz    dz2    dxz  x2-y2    tot
    1  0.000  0.001  0.000  0.004  0.001  0.000  0.000  0.000  0.003  0.009
    2  0.000  0.001  0.000  0.004  0.001  0.000  0.000  0.000  0.003  0.009
    3  0.000  0.037  0.000  0.133  0.000  0.000  0.000  0.000  0.000  0.169
    4  0.000  0.004  0.000  0.079  0.001  0.000  0.000  0.000  0.000  0.084
    5  0.000  0.040  0.000  0.045  0.000  0.000  0.000  0.000  0.001  0.085
    6  0.000  0.040  0.000  0.045  0.000  0.000  0.000  0.000  0.001  0.086
    7  0.000  0.004  0.000  0.079  0.001  0.000  0.000  0.000  0.000  0.084
    8  0.000  0.037  0.000  0.132  0.000  0.000  0.000  0.000  0.000  0.169
tot    0.001  0.163  0.000  0.522  0.004  0.000  0.000  0.000  0.007  0.697
```

In LAK, on a 5×5×4 mesh, the highest filled level is at -1.0254 eV. The settings and the last cycles are below, and then, as a sample of VASP's projections, those of the highest filled band at the first k-point. The atoms are 2 B, 6 Cl, in that order.

```
ENCUT = 500
ISMEAR = 0
SIGMA = 0.03
METAGGA = LAK
LORBIT = 1
RWIGS = 0.85 1.1

       N       E                     dE             d eps       ncg     rms          rms(c)
DAV:   7    -0.194015147970E+02   -0.14728E-04   -0.32096E-05  1128   0.327E-02    0.510E-03
DAV:   8    -0.194015140607E+02    0.73627E-06   -0.17310E-06   808   0.113E-02
   1 F= -.19401514E+02 E0= -.19401514E+02  d E =-.176854E-23

band    24 # energy   -1.57263427 # occ.  2.00000000
ion      s     py     pz     px    dxy    dyz    dz2    dxz  x2-y2    tot
    1  0.000  0.002  0.000  0.003  0.002  0.000  0.000  0.000  0.002  0.009
    2  0.000  0.002  0.000  0.003  0.002  0.000  0.000  0.000  0.002  0.009
    3  0.000  0.051  0.000  0.115  0.000  0.000  0.000  0.000  0.000  0.166
    4  0.000  0.013  0.000  0.054  0.001  0.000  0.000  0.000  0.000  0.067
    5  0.000  0.069  0.000  0.035  0.000  0.000  0.000  0.000  0.000  0.105
    6  0.000  0.069  0.000  0.035  0.000  0.000  0.000  0.000  0.000  0.105
    7  0.000  0.013  0.000  0.054  0.001  0.000  0.000  0.000  0.000  0.067
    8  0.000  0.051  0.000  0.115  0.000  0.000  0.000  0.000  0.000  0.166
tot    0.001  0.271  0.000  0.413  0.006  0.000  0.000  0.000  0.005  0.695
```

The filled states of r²SCAN, per eV and atom, summed from VASP's projections with a Gaussian of standard deviation 0.15 eV, and the two spectra in barns per eV and atom, are below. Rows with next to no filled states are left out.

| Binding energy (eV) | B s | B p | B d | Cl s | Cl p | Cl d | At 1.5 keV | At 6 keV |
| --- | --- | --- | --- | --- | --- | --- | --- | --- |
| -0.4 | 0.000 | 0.000 | 0.000 | 0.000 | 0.005 | 0.000 | 33.3 | 0.343 |
| -0.2 | 0.000 | 0.000 | 0.000 | 0.000 | 0.114 | 0.000 | 109 | 1.13 |
| 0.0 | 0.000 | 0.000 | 0.000 | 0.000 | 0.510 | 0.000 | 216 | 2.23 |
| 0.2 | 0.000 | 0.001 | 0.001 | 0.000 | 0.610 | 0.000 | 295 | 3.04 |
| 0.4 | 0.000 | 0.001 | 0.002 | 0.000 | 0.542 | 0.001 | 367 | 3.79 |
| 0.6 | 0.000 | 0.004 | 0.006 | 0.001 | 0.952 | 0.001 | 482 | 4.99 |
| 0.8 | 0.000 | 0.009 | 0.008 | 0.002 | 1.213 | 0.002 | 593 | 6.17 |
| 1.0 | 0.001 | 0.015 | 0.010 | 0.003 | 1.258 | 0.004 | 643 | 6.73 |
| 1.2 | 0.001 | 0.016 | 0.011 | 0.004 | 1.309 | 0.004 | 606 | 6.38 |
| 1.4 | 0.001 | 0.010 | 0.008 | 0.005 | 0.952 | 0.003 | 461 | 4.88 |
| 1.6 | 0.000 | 0.004 | 0.003 | 0.002 | 0.398 | 0.001 | 261 | 2.77 |
| 1.8 | 0.000 | 0.002 | 0.001 | 0.000 | 0.076 | 0.000 | 108 | 1.15 |
| 2.0 | 0.000 | 0.005 | 0.000 | 0.000 | 0.034 | 0.001 | 47.3 | 0.503 |
| 2.2 | 0.000 | 0.011 | 0.000 | 0.000 | 0.076 | 0.001 | 51.2 | 0.548 |
| 2.4 | 0.000 | 0.020 | 0.000 | 0.001 | 0.144 | 0.003 | 82.8 | 0.898 |
| 2.6 | 0.000 | 0.035 | 0.000 | 0.002 | 0.253 | 0.004 | 114 | 1.25 |
| 2.8 | 0.000 | 0.036 | 0.000 | 0.003 | 0.259 | 0.004 | 119 | 1.3 |
| 3.0 | 0.000 | 0.023 | 0.000 | 0.001 | 0.170 | 0.003 | 97.2 | 1.06 |
| 3.2 | 0.000 | 0.017 | 0.000 | 0.001 | 0.128 | 0.002 | 73.8 | 0.815 |
| 3.4 | 0.000 | 0.010 | 0.000 | 0.001 | 0.072 | 0.001 | 81.9 | 0.997 |
| 3.6 | 0.000 | 0.030 | 0.000 | 0.006 | 0.132 | 0.003 | 171 | 2.27 |
| 3.8 | 0.000 | 0.146 | 0.001 | 0.033 | 0.610 | 0.015 | 334 | 4.53 |
| 4.0 | 0.001 | 0.232 | 0.001 | 0.055 | 0.992 | 0.023 | 429 | 5.85 |
| 4.2 | 0.001 | 0.150 | 0.001 | 0.036 | 0.659 | 0.014 | 344 | 4.68 |
| 4.4 | 0.000 | 0.033 | 0.000 | 0.008 | 0.143 | 0.003 | 169 | 2.3 |
| 4.6 | 0.000 | 0.002 | 0.000 | 0.000 | 0.007 | 0.000 | 49.5 | 0.673 |
| 5.4 | 0.001 | 0.000 | 0.000 | 0.000 | 0.002 | 0.000 | 35.9 | 0.755 |
| 5.6 | 0.019 | 0.000 | 0.000 | 0.015 | 0.048 | 0.002 | 130 | 2.74 |
| 5.8 | 0.117 | 0.000 | 0.001 | 0.092 | 0.307 | 0.010 | 267 | 5.59 |
| 6.0 | 0.167 | 0.000 | 0.001 | 0.127 | 0.435 | 0.014 | 309 | 6.46 |
| 6.2 | 0.063 | 0.000 | 0.000 | 0.046 | 0.164 | 0.005 | 206 | 4.28 |
| 6.4 | 0.007 | 0.000 | 0.000 | 0.005 | 0.017 | 0.001 | 78.9 | 1.64 |
| 6.6 | 0.000 | 0.000 | 0.000 | 0.000 | 0.000 | 0.000 | 17.6 | 0.362 |
| 13.8 | 0.000 | 0.000 | 0.000 | 0.002 | 0.000 | 0.000 | 133 | 4.79 |
| 14.0 | 0.000 | 0.005 | 0.000 | 0.101 | 0.001 | 0.000 | 555 | 19.9 |
| 14.2 | 0.000 | 0.046 | 0.003 | 0.959 | 0.013 | 0.003 | 1280 | 45.8 |
| 14.4 | 0.000 | 0.088 | 0.006 | 1.818 | 0.025 | 0.005 | 1630 | 58.3 |
| 14.6 | 0.000 | 0.035 | 0.002 | 0.717 | 0.010 | 0.002 | 1150 | 41.2 |
| 14.8 | 0.000 | 0.003 | 0.000 | 0.060 | 0.001 | 0.000 | 452 | 16.2 |
| 15.0 | 0.000 | 0.000 | 0.000 | 0.001 | 0.000 | 0.000 | 121 | 4.33 |
| 15.2 | 0.001 | 0.000 | 0.000 | 0.008 | 0.000 | 0.000 | 141 | 4.93 |
| 15.4 | 0.020 | 0.000 | 0.001 | 0.163 | 0.007 | 0.001 | 397 | 13.9 |
| 15.6 | 0.083 | 0.000 | 0.002 | 0.671 | 0.030 | 0.005 | 679 | 23.8 |
| 15.8 | 0.072 | 0.000 | 0.002 | 0.588 | 0.026 | 0.004 | 651 | 22.8 |
| 16.0 | 0.015 | 0.000 | 0.000 | 0.125 | 0.005 | 0.001 | 351 | 12.3 |
| 16.2 | 0.001 | 0.000 | 0.000 | 0.007 | 0.000 | 0.000 | 107 | 3.76 |

The peaks at 1.5 keV are below. A peak's place in LAK is the energy that has the same share of the electrons above it.

| Phase | Binding energy (eV) | In LAK (eV) | Height (b/eV per atom) | Made of |
| --- | --- | --- | --- | --- |
| BCl3 | 1.0 ± <0.1 | 1.0 | 643 | Cl p 99% |
| BCl3 | 2.7 ± <0.1 | 2.7 | 120 | Cl p 97% |
| BCl3 | 4.0 ± <0.1 | 4.0 | 429 | Cl p 87%, Cl s 13% |
| BCl3 | 6.0 ± 0.1 | 6.1 | 309 | Cl p 49%, Cl s 39%, B s 12% |
| BCl3 | 14.4 ± 0.2 | 14.6 | 1630 | Cl s 99% |
| BCl3 | 15.7 ± 0.2 | 15.9 | 714 | Cl s 96% |

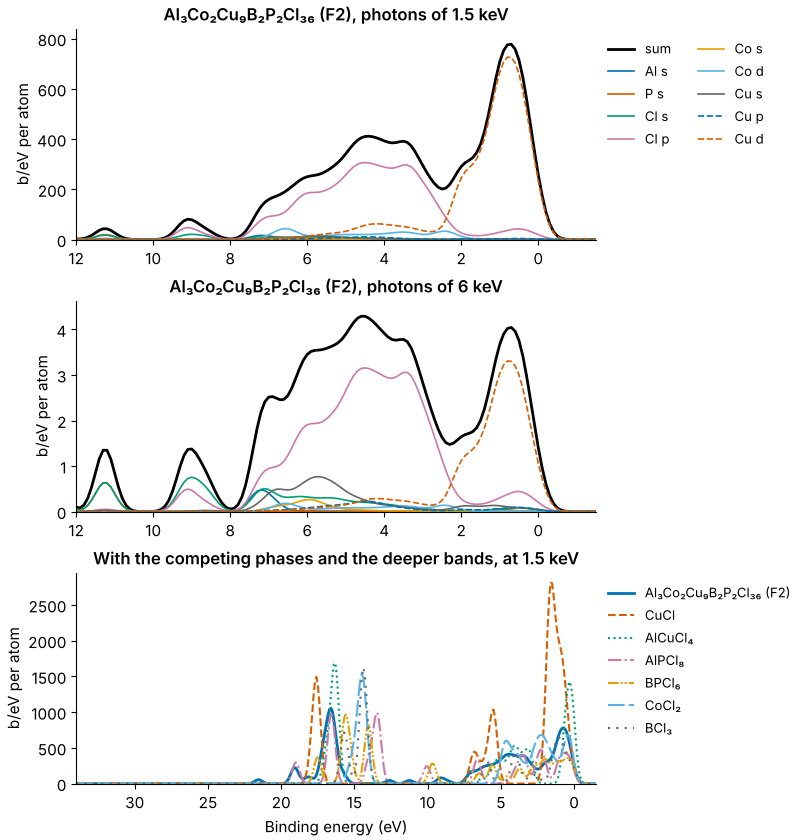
The valence photoemission of Al3Co2Cu9B2P2Cl36 (F2) in r²SCAN+U without spin–orbit coupling, by orbital at two photon energies, and beside its competing phases. Each crystal's energies are counted from its own valence top, or Fermi level if it has no gap, and lines are drawn 0.6 eV wide. The first two panels are scaled to the upper band, so a deeper peak may run off them.

### Wall times

Each is the whole time from the start to the converged result. Like runs can differ several times over from one machine to another.

```
VASP, r²SCAN+U, valence states, Al3Co2Cu9B2P2Cl36 (F2-1), 54 atoms, 500 eV, 3×3×3 k-points: 22.4 min on 60 virtual CPU cores (AMD EPYC)
VASP, LAK+U, valence states, Al3Co2Cu9B2P2Cl36 (F2-1), 54 atoms, 500 eV, 3×3×3 k-points: 18.9 min on 60 virtual CPU cores (AMD EPYC)
VASP, r²SCAN, valence states, CuCl, 2 atoms, 500 eV, 9×9×9 k-points: 0.27 min on 16 virtual CPU cores (AMD EPYC)
VASP, LAK, valence states, CuCl, 2 atoms, 500 eV, 9×9×9 k-points: 0.55 min on 16 virtual CPU cores (AMD EPYC)
VASP, r²SCAN, valence states, AlCuCl4, 12 atoms, 500 eV, 5×5×3 k-points: 1.0 min on 16 virtual CPU cores (AMD EPYC)
VASP, LAK, valence states, AlCuCl4, 12 atoms, 500 eV, 5×5×3 k-points: 1.1 min on 16 virtual CPU cores (AMD EPYC)
VASP, r²SCAN, valence states, AlPCl8, 40 atoms, 500 eV, 5×2×2 k-points: 6.7 min on 16 virtual CPU cores (AMD EPYC)
VASP, LAK, valence states, AlPCl8, 40 atoms, 500 eV, 5×2×2 k-points: 8.5 min on 16 virtual CPU cores (AMD EPYC)
VASP, r²SCAN, valence states, BPCl6, 32 atoms, 500 eV, 4×3×3 k-points: 3.4 min on 16 virtual CPU cores (AMD EPYC)
VASP, LAK, valence states, BPCl6, 32 atoms, 500 eV, 4×3×3 k-points: 1.7 min on 16 virtual CPU cores (AMD EPYC)
VASP, r²SCAN+U, valence states, CoCl2, 3 atoms, 500 eV, 9×9×5 k-points: 0.82 min on 16 virtual CPU cores (AMD EPYC)
VASP, LAK+U, valence states, CoCl2, 3 atoms, 500 eV, 9×9×5 k-points: 0.68 min on 16 virtual CPU cores (Intel(R) Xeon(R) Processor)
VASP, r²SCAN, valence states, BCl3, 8 atoms, 500 eV, 5×5×4 k-points: 0.27 min on 16 virtual CPU cores (AMD EPYC)
VASP, LAK, valence states, BCl3, 8 atoms, 500 eV, 5×5×4 k-points: 0.25 min on 16 virtual CPU cores (AMD EPYC)
```

## Band edges against the vacuum of Al₃Co₂Cu₉B₂P₂Cl₃₆, polymorph F2

### Set-up

The slabs are cut from polymorph F2, in its state F2-1, as DFT relaxed it. Some spins start up and the others down, as in the lowest order that fits the crystal's cell. No other order or filling of the orbitals was tried in the slabs. U is 2.7 eV on Co, as calculated for this crystal. The crystal's cell and atoms were relaxed without U, and are kept. The slabs are those of the surface energies, with the same indices.

A crystal's levels have no zero of their own, so a slab ties them to the vacuum. A thin slab's own levels are moved by its faces and by confinement, so the crystal's edges are carried into it instead, by the potential at the cores of the atoms in its middle. The ionisation energy runs from the valence top to the vacuum, and the electron affinity from the conduction bottom. Both depend on the face, through its dipole.

### The crystal

In r²SCAN+rVV10+U on a 2×2×2 mesh, VASP printed the potential at each atom's core, and the levels at the k-points of the two edges:

```
 average (electrostatic) potential at core
       1 -33.3520       2 -33.1763       3 -81.5770       4 -81.5621       5 -81.2758
       6-137.9304       7-140.7227       8-151.8005       9-152.2505      10-152.2516
      11-152.1875      12-151.5804      13-151.7265      14-151.7047      15-151.7423
      16-151.6541      17-151.4982      18-151.7495      19-151.6720      20-151.2481
      21-151.9238      22-152.1900      23-151.6505      24-153.9622      25-153.9425
      26-153.9233      27-153.9334      28-151.1656      29-151.6226      30-151.9739
      31-151.4852      32-151.5629      33-150.8146      34-151.7349      35-151.4444
      36-151.8630      37-150.7815      38-151.4809      39-151.5697      40-151.2245
      41-152.0201      42-151.1590      43-151.8767      44 -94.3024      45 -94.4503
      46 -60.2298      47 -61.6993      48 -60.7315      49 -60.8258      50 -60.5467
      51 -61.2042      52 -61.1716      53 -60.7933      54 -60.4872

 spin component 2
 k-point     5 :       0.0000    0.0000    0.5000
  band No.  band energies     occupation 
    203       2.5355      1.00000
    204       2.5790      1.00000
    205       2.6324      1.00000
    206       3.5538      0.00000
    207       4.4452      0.00000
    208       4.5880      0.00000

 spin component 2
 k-point     1 :       0.0000    0.0000    0.0000
  band No.  band energies     occupation 
    203       2.5360      1.00000
    204       2.5821      1.00000
    205       2.6318      1.00000
    206       3.5274      0.00000
    207       4.4321      0.00000
    208       4.5901      0.00000
```

The highest filled level is 2.632 eV and the lowest empty one 3.527, on the crystal's own zero. The gap on this mesh is 0.895 eV.

### The (010) face

The slab has 54 atoms in 1 repeat of the crystal, and as cut is 11.8 Å thick. No thicker one was run in DFT.

This is VASP's electrostatic energy of an electron, averaged over planes, on the slab's own zero. Each pair is a height above the slab's middle in Å and the energy in eV.

```
−12.47 3.621; −11.97 3.621; −11.47 3.621; −10.97 3.621; −10.47 3.620; −9.97 3.620; −9.47 3.620; −8.97 3.619; −8.47 3.618; −7.97 3.611; −7.47 3.570; −6.97 3.344; −6.47 2.277; −5.97 1.805; −5.47 1.222; −4.97 −2.219; −4.47 −4.225; −3.97 −2.049; −3.47 −2.500; −2.97 −4.013; −2.47 −5.438; −1.97 −6.076; −1.47 −5.275; −0.97 −5.063; −0.47 −4.593; 0.03 −4.452; 0.53 −5.220; 1.03 −7.852; 1.53 −8.224; 2.03 −6.324; 2.53 −4.748; 3.03 −5.042; 3.53 −4.332; 4.03 −2.648; 4.53 −2.188; 5.03 0.145; 5.53 1.970; 6.03 1.411; 6.53 2.027; 7.03 2.812; 7.53 2.945; 8.03 2.966; 8.53 2.969; 9.03 2.970; 9.53 2.970; 10.03 2.970; 10.53 2.970; 11.03 2.970; 11.53 2.970; 12.03 2.970; 12.53 2.970
```

The vacuum level, read 1.5 Å from the cell's edge, is 3.621 eV below the slab and 2.970 above it. It changes by 0.001 eV over the next 0.7 Å inward.

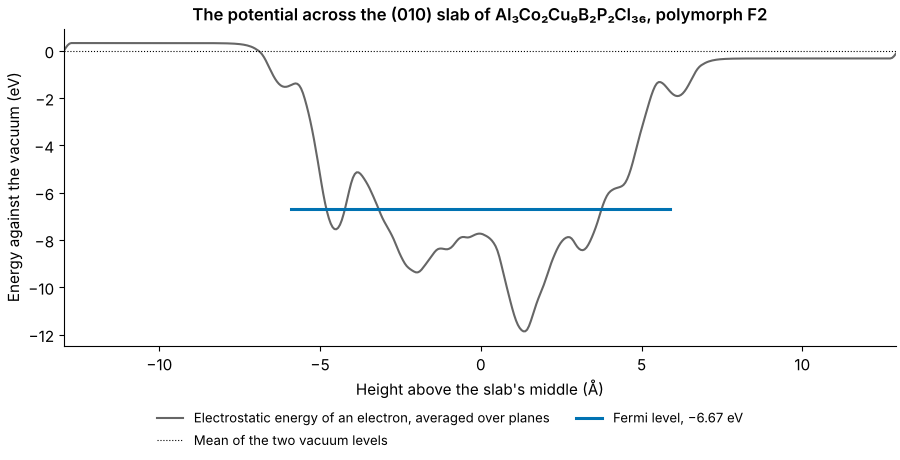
The potential across the (010) slab in r²SCAN+rVV10+U, with its Fermi level. The step at the cell's edge is the dipole correction.

At each point of the relaxation the driver returned the mean vacuum level and the held cores' mean potential, in eV.

| Point | Vacuum | Cores | Difference |
| --- | --- | --- | --- |
| 1 | 3.313 | −126.911 | 130.224 |
| 2 | 3.295 | −126.862 | 130.157 |

```
 E-fermi :  -3.3766     XC(G=0):  -3.8253     alpha+bet : -3.1618
```

The slab's Fermi level is −3.377 eV, so its work function is 7.00 and 6.35 eV below and above. The crystal has a gap and this slab has none, so the face's own states hold the Fermi level, and it gives no band edges.

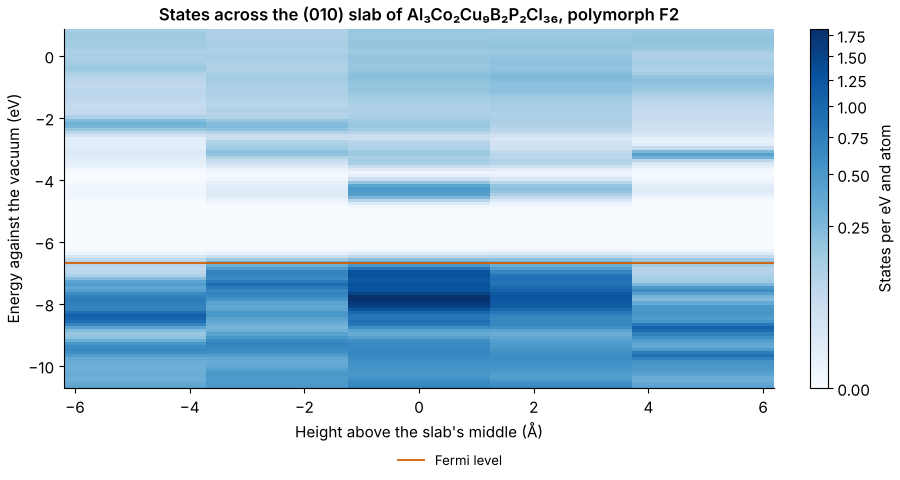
The density of states in slices across the (010) slab in r²SCAN+rVV10+U, counting only what lies within the atoms' spheres, with each atom shared between its two nearest slices. It comes from a 2×2×1 mesh with each level broadened by a Gaussian of 0.1 eV, so edges are blurred and a wide band can show false dips. The colour scale is stretched at its low end, so that faint states show.

### The (100) face

The slab has 54 atoms in 1 repeat of the crystal, and as cut is 12.0 Å thick. No thicker one was run in DFT.

This is VASP's electrostatic energy of an electron, averaged over planes, on the slab's own zero. Each pair is a height above the slab's middle in Å and the energy in eV.

```
−12.58 2.126; −12.08 2.126; −11.58 2.126; −11.08 2.126; −10.58 2.126; −10.08 2.126; −9.58 2.126; −9.08 2.125; −8.58 2.123; −8.08 2.113; −7.58 2.049; −7.08 1.699; −6.58 0.554; −6.08 0.727; −5.58 −0.019; −5.08 −3.544; −4.58 −5.126; −4.08 −3.656; −3.58 −6.199; −3.08 −6.518; −2.58 −5.723; −2.08 −7.437; −1.58 −6.137; −1.08 −4.290; −0.58 −4.685; −0.08 −6.500; 0.42 −3.970; 0.92 −3.361; 1.42 −5.801; 1.92 −7.451; 2.42 −4.768; 2.92 −3.765; 3.42 −2.118; 3.92 −0.110; 4.42 0.715; 4.92 0.089; 5.42 0.192; 5.92 3.108; 6.42 4.126; 6.92 4.313; 7.42 4.346; 7.92 4.352; 8.42 4.354; 8.92 4.355; 9.42 4.355; 9.92 4.356; 10.42 4.356; 10.92 4.356; 11.42 4.356; 11.92 4.356; 12.42 4.357
```

The vacuum level, read 1.5 Å from the cell's edge, is 2.126 eV below the slab and 4.356 above it. It changes by 0.000 eV over the next 0.7 Å inward.

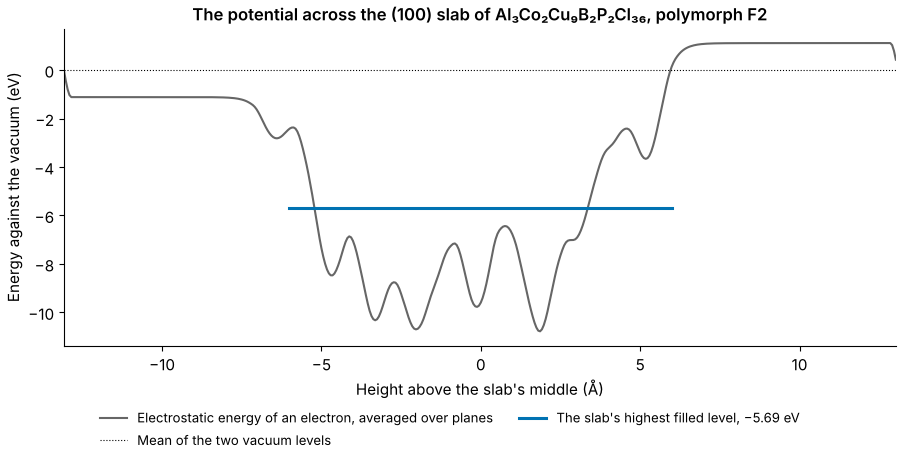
The potential across the (100) slab in r²SCAN+rVV10+U, with the slab's own highest filled level. The step at the cell's edge is the dipole correction.

VASP printed the potential at each atom's core, and the levels at the k-points of the slab's highest filled one and its lowest empty one:

```
 average (electrostatic) potential at core
       1 -38.8679       2 -38.2233       3 -87.0842       4 -85.7576       5 -85.1658
       6-146.3473       7-142.5772       8-156.8255       9-156.8912      10-159.6729
      11-157.5781      12-159.6516      13-157.3151      14-157.2566      15-159.6016
      16-157.6786      17-157.3298      18-158.0709      19-157.1951      20-159.5693
      21-157.5020      22-156.8001      23-157.0818      24-157.6074      25-156.4303
      26-157.0124      27-156.1744      28-157.0085      29-156.7868      30-157.2150
      31-156.8832      32-156.1637      33-156.3540      34-156.8424      35-156.2903
      36-156.0581      37-156.0015      38-155.6059      39-156.1289      40-156.7178
      41-154.6112      42-154.9313      43-154.7055      44-100.1441      45 -99.8856
      46 -67.2000      47 -66.5056      48 -67.0828      49 -66.6792      50 -66.3338
      51 -66.6087      52 -65.3014      53 -65.4850      54 -65.7937

 spin component 1
 k-point     3 :       0.0000    0.5000    0.0000
  band No.  band energies     occupation 
    203      -2.5237      1.00000
    204      -2.4706      1.00000
    205      -2.4539      0.99994
    206      -2.2771      0.00000
    207      -1.1745      0.00000
    208      -1.0668      0.00000

 spin component 2
 k-point     1 :       0.0000    0.0000    0.0000
  band No.  band energies     occupation 
    203      -2.5150      1.00000
    204      -2.4685      1.00000
    205      -2.4586      0.99997
    206      -2.2945      0.00012
    207      -1.3688      0.00000
    208      -1.3112      0.00000
```

The potential at each atom's core, in eV, is compared with that at the same site of the crystal. The atoms marked as inner give the shift between the two zeros, and the others show how far the face's influence reaches.

| Atom | Height (Å) | In the slab | In the crystal | Shift | Inner |
| --- | --- | --- | --- | --- | --- |
| Cl 8 | −6.45 | −156.826 | −151.248 | −5.577 |  |
| Cl 9 | −5.15 | −156.891 | −151.650 | −5.241 |  |
| B 1 | −5.03 | −38.868 | −33.352 | −5.516 |  |
| Cl 10 | −4.82 | −159.673 | −153.962 | −5.711 |  |
| Cl 11 | −4.72 | −157.578 | −151.924 | −5.654 |  |
| Cl 12 | −4.58 | −159.652 | −153.933 | −5.718 |  |
| Cl 13 | −4.26 | −157.315 | −151.166 | −6.149 |  |
| P 6 | −3.64 | −146.347 | −140.723 | −5.625 |  |
| Cl 14 | −3.53 | −157.257 | −151.485 | −5.771 |  |
| Cl 16 | −3.49 | −157.679 | −152.190 | −5.489 |  |
| Cl 15 | −3.23 | −159.602 | −153.942 | −5.659 |  |
| Cu 46 | −3.14 | −67.200 | −60.547 | −6.653 |  |
| Cl 17 | −3.03 | −157.330 | −151.563 | −5.767 |  |
| Cu 47 | −2.77 | −66.506 | −60.731 | −5.774 |  |
| Co 44 | −2.57 | −100.144 | −94.302 | −5.842 |  |
| Cu 48 | −2.39 | −67.083 | −61.204 | −5.879 | yes |
| Cl 18 | −2.24 | −158.071 | −151.735 | −6.336 | yes |
| Cl 19 | −2.15 | −157.195 | −151.623 | −5.572 | yes |
| Cl 20 | −2.02 | −159.569 | −153.923 | −5.646 | yes |
| Cl 21 | −1.72 | −157.502 | −151.863 | −5.639 | yes |
| Co 45 | −1.69 | −99.886 | −94.450 | −5.435 | yes |
| Al 3 | −1.49 | −87.084 | −81.276 | −5.808 | yes |
| Cl 22 | −1.35 | −156.800 | −150.815 | −5.985 | yes |
| Cl 23 | −1.04 | −157.082 | −151.570 | −5.512 | yes |
| Cl 24 | −0.56 | −157.607 | −151.974 | −5.634 | yes |
| Cu 49 | −0.43 | −66.679 | −61.172 | −5.508 | yes |
| Cl 25 | −0.17 | −156.430 | −151.225 | −5.206 | yes |
| Cu 50 | −0.14 | −66.334 | −60.793 | −5.540 | yes |
| Cl 26 | −0.14 | −157.012 | −151.800 | −5.212 | yes |
| Cl 27 | −0.12 | −156.174 | −150.781 | −5.393 | yes |
| Cl 28 | 0.13 | −157.008 | −151.877 | −5.132 | yes |
| Cl 29 | 0.44 | −156.787 | −151.444 | −5.342 | yes |
| B 2 | 0.93 | −38.223 | −33.176 | −5.047 | yes |
| Cu 51 | 0.95 | −66.609 | −61.699 | −4.909 | yes |
| Cl 30 | 1.08 | −157.215 | −152.020 | −5.195 | yes |
| Cu 52 | 1.26 | −65.301 | −60.230 | −5.072 | yes |
| Cu 53 | 1.36 | −65.485 | −60.487 | −4.998 | yes |
| Cl 31 | 1.53 | −156.883 | −152.188 | −4.696 | yes |
| Cl 32 | 1.75 | −156.164 | −151.580 | −4.583 | yes |
| Cl 33 | 1.79 | −156.354 | −151.481 | −4.873 | yes |
| Cl 34 | 1.96 | −156.842 | −152.250 | −4.592 | yes |
| P 7 | 2.04 | −142.577 | −137.930 | −4.647 | yes |
| Cu 54 | 2.16 | −65.794 | −60.826 | −4.968 | yes |
| Cl 35 | 2.19 | −156.290 | −151.742 | −4.548 | yes |
| Cl 36 | 2.62 | −156.058 | −151.159 | −4.899 |  |
| Cl 37 | 2.82 | −156.001 | −151.654 | −4.347 |  |
| Al 4 | 3.15 | −85.758 | −81.577 | −4.181 |  |
| Cl 38 | 3.24 | −155.606 | −151.672 | −3.934 |  |
| Cl 39 | 3.32 | −156.129 | −151.726 | −4.402 |  |
| Cl 40 | 4.03 | −156.718 | −152.252 | −4.466 |  |
| Al 5 | 4.31 | −85.166 | −81.562 | −3.604 |  |
| Cl 42 | 4.98 | −154.931 | −151.705 | −3.227 |  |
| Cl 43 | 5.28 | −154.706 | −151.750 | −2.956 |  |
| Cl 41 | 5.40 | −154.611 | −151.498 | −3.113 |  |

The 29 inner atoms' mean shift is −5.273 eV, with a scatter of 0.188 about a slope that, if it went on, would drop 1.65 eV from the middle to a side.

No band edges are taken from this face, since its two sides differ, and its middle holds a field of about 0.3 V/Å, in a slab 12 Å thick. Its own highest filled level lies 4.58 and 6.81 eV under the vacuum below and above.

### The (001) face

The slab has 54 atoms in 1 repeat of the crystal, and as cut is 11.8 Å thick. No thicker one was run in DFT.

This is VASP's electrostatic energy of an electron, averaged over planes, on the slab's own zero. Each pair is a height above the slab's middle in Å and the energy in eV.

```
−12.45 2.967; −11.95 2.967; −11.45 2.967; −10.95 2.967; −10.45 2.967; −9.95 2.967; −9.45 2.967; −8.95 2.968; −8.45 2.967; −7.95 2.965; −7.45 2.955; −6.95 2.890; −6.45 2.512; −5.95 0.659; −5.45 −1.672; −4.95 −3.431; −4.45 −5.640; −3.95 −4.710; −3.45 −3.639; −2.95 −4.142; −2.45 −3.514; −1.95 −4.482; −1.45 −5.352; −0.95 −4.347; −0.45 −4.941; 0.05 −5.140; 0.55 −4.767; 1.05 −6.240; 1.55 −5.625; 2.05 −4.284; 2.55 −5.105; 3.05 −3.650; 3.55 −1.680; 4.05 −4.264; 4.55 −1.328; 5.05 2.185; 5.55 2.595; 6.05 1.685; 6.55 2.333; 7.05 3.043; 7.55 3.158; 8.05 3.176; 8.55 3.178; 9.05 3.179; 9.55 3.178; 10.05 3.178; 10.55 3.178; 11.05 3.178; 11.55 3.178; 12.05 3.178; 12.55 3.177
```

The vacuum level, read 1.5 Å from the cell's edge, is 2.967 eV below the slab and 3.178 above it. It changes by 0.000 eV over the next 0.7 Å inward.

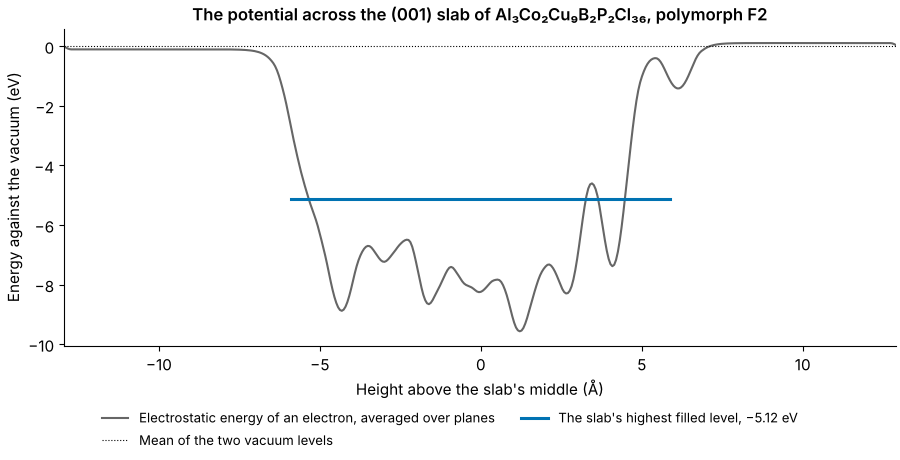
The potential across the (001) slab in r²SCAN+rVV10+U, with the slab's own highest filled level. The step at the cell's edge is the dipole correction.

VASP printed the potential at each atom's core, and the levels at the k-points of the slab's highest filled one and its lowest empty one:

```
 average (electrostatic) potential at core
       1 -37.9481       2 -37.9589       3 -86.3388       4 -85.9433       5 -86.1588
       6-145.6969       7-143.0052       8-158.9033       9-155.6380      10-158.9169
      11-154.4720      12-155.9637      13-158.8813      14-156.5516      15-156.6030
      16-155.9717      17-158.8857      18-156.2644      19-156.3932      20-155.8757
      21-155.9418      22-156.6756      23-156.3681      24-156.8113      25-156.4211
      26-156.5638      27-156.0755      28-156.6946      29-156.5514      30-156.6083
      31-155.3917      32-156.0984      33-156.6162      34-156.3471      35-157.0576
      36-156.1668      37-156.3805      38-155.3119      39-157.1923      40-157.1885
      41-156.1821      42-155.5812      43-157.2531      44 -98.4622      45 -99.4000
      46 -65.2803      47 -65.6123      48 -65.1822      49 -65.5925      50 -66.1377
      51 -64.8697      52 -66.4636      53 -66.1460      54 -66.8067

 spin component 1
 k-point     1 :       0.0000    0.0000    0.0000
  band No.  band energies     occupation 
    203      -2.1321      1.00000
    204      -2.1153      1.00000
    205      -2.0454      1.00000
    206      -1.3511      0.00000
    207      -0.0120      0.00000
    208       0.0779      0.00000

 spin component 2
 k-point     4 :       0.5000    0.5000    0.0000
  band No.  band energies     occupation 
    203      -2.1373      1.00000
    204      -2.1084      1.00000
    205      -2.0533      1.00000
    206      -1.3534      0.00000
    207      -0.9138      0.00000
    208      -0.7915      0.00000
```

The potential at each atom's core, in eV, is compared with that at the same site of the crystal. The atoms marked as inner give the shift between the two zeros, and the others show how far the face's influence reaches.

| Atom | Height (Å) | In the slab | In the crystal | Shift | Inner |
| --- | --- | --- | --- | --- | --- |
| Cl 8 | −5.74 | −158.903 | −153.923 | −4.980 |  |
| Cl 9 | −5.43 | −155.638 | −151.800 | −3.838 |  |
| Cl 10 | −5.06 | −158.917 | −153.933 | −4.983 |  |
| Cl 11 | −4.83 | −154.472 | −151.623 | −2.849 |  |
| Cl 12 | −4.50 | −155.964 | −151.159 | −4.805 |  |
| P 6 | −4.43 | −145.697 | −140.723 | −4.974 |  |
| Cl 13 | −4.22 | −158.881 | −153.962 | −4.919 |  |
| Cl 14 | −4.11 | −156.552 | −151.877 | −4.675 |  |
| Cu 46 | −3.97 | −65.280 | −60.487 | −4.793 |  |
| Co 44 | −3.92 | −98.462 | −94.450 | −4.012 |  |
| B 1 | −3.53 | −37.948 | −33.176 | −4.772 |  |
| Cl 15 | −3.41 | −156.603 | −152.190 | −4.413 |  |
| Cl 16 | −3.25 | −155.972 | −151.225 | −4.747 |  |
| Cl 18 | −2.83 | −156.264 | −151.650 | −4.614 |  |
| Cl 17 | −2.76 | −158.886 | −153.942 | −4.943 |  |
| Cl 19 | −2.58 | −156.393 | −151.481 | −4.912 |  |
| B 2 | −2.12 | −37.959 | −33.352 | −4.607 | yes |
| Cl 20 | −2.00 | −155.876 | −151.570 | −4.306 | yes |
| Cl 21 | −1.88 | −155.942 | −151.248 | −4.694 | yes |
| Cl 22 | −1.57 | −156.676 | −152.020 | −4.655 | yes |
| Cl 23 | −1.53 | −156.368 | −151.750 | −4.619 | yes |
| Cu 47 | −1.53 | −65.612 | −60.826 | −4.787 | yes |
| Cl 24 | −1.28 | −156.811 | −151.863 | −4.948 | yes |
| Cl 25 | −0.85 | −156.421 | −151.672 | −4.749 | yes |
| Cu 48 | −0.84 | −65.182 | −60.731 | −4.451 | yes |
| Cu 49 | −0.78 | −65.593 | −60.793 | −4.799 | yes |
| Cl 26 | −0.51 | −156.564 | −151.924 | −4.640 | yes |
| Cl 27 | −0.31 | −156.076 | −151.444 | −4.631 | yes |
| Cu 50 | −0.10 | −66.138 | −61.172 | −4.966 | yes |
| Al 3 | −0.05 | −86.339 | −81.562 | −4.777 | yes |
| Cl 28 | 0.19 | −156.695 | −151.735 | −4.960 | yes |
| Cl 29 | 0.32 | −156.551 | −151.654 | −4.897 | yes |
| Cu 51 | 0.73 | −64.870 | −60.230 | −4.640 | yes |
| Cu 52 | 0.73 | −66.464 | −61.204 | −5.259 | yes |
| Cl 30 | 0.94 | −156.608 | −151.705 | −4.904 | yes |
| Al 4 | 1.04 | −85.943 | −81.276 | −4.667 | yes |
| Cl 31 | 1.18 | −155.392 | −150.781 | −4.610 | yes |
| Cl 32 | 1.25 | −156.098 | −151.563 | −4.535 | yes |
| Cl 33 | 1.51 | −156.616 | −151.742 | −4.874 | yes |
| Cl 34 | 1.81 | −156.347 | −151.498 | −4.849 | yes |
| Cu 53 | 1.82 | −66.146 | −60.547 | −5.599 | yes |
| Cl 35 | 2.07 | −157.058 | −151.974 | −5.084 | yes |
| Al 5 | 2.44 | −86.159 | −81.577 | −4.582 |  |
| Cl 36 | 2.68 | −156.167 | −151.580 | −4.586 |  |
| Co 45 | 2.75 | −99.400 | −94.302 | −5.098 |  |
| Cl 37 | 2.79 | −156.381 | −151.485 | −4.895 |  |
| Cu 54 | 2.82 | −66.807 | −61.699 | −5.107 |  |
| Cl 38 | 2.96 | −155.312 | −150.815 | −4.497 |  |
| Cl 39 | 3.84 | −157.192 | −152.252 | −4.941 |  |
| Cl 41 | 3.98 | −156.182 | −151.166 | −5.016 |  |
| P 7 | 4.20 | −143.005 | −137.930 | −5.075 |  |
| Cl 42 | 4.27 | −155.581 | −151.726 | −3.855 |  |
| Cl 40 | 4.28 | −157.189 | −152.188 | −5.001 |  |
| Cl 43 | 6.14 | −157.253 | −152.250 | −5.003 |  |

The 26 inner atoms' mean shift is −4.789 eV, with a scatter of 0.221 about a slope that, if it went on, would drop 0.60 eV from the middle to a side.

No band edges are taken from this face, since its two sides differ, and its middle holds a field of about 0.1 V/Å, in a slab 12 Å thick. Its own highest filled level lies 5.01 and 5.22 eV under the vacuum below and above.

### Limits

The faces are clean and in vacuum. Water, adsorbates or another termination add dipoles, which would move these levels. Spin–orbit coupling is left out, and would move an edge that lies on a heavy element. An edge that lies in a shell with a U moves with that U, whose own error isn't in the bar, and multiplets are left out. (010) gives no band edges, since its slab has no gap, so the face's own states set the potential inside it. (100) gives no band edges, since its two sides differ, and its middle holds a field of about 0.3 V/Å, in a slab 12 Å thick. (001) gives no band edges, since its two sides differ, and its middle holds a field of about 0.1 V/Å, in a slab 12 Å thick.
